# Simulated properties of La2CeZn3Pb3Br21, polymorph S556

The nominal charges in La2CeZn3Pb3Br21 are La +3, Ce +3, Zn +2, Pb +2 and Br -1. A structure search gave the polymorphs and their orderings their names. “The learned potential” is the interatomic potential of that search. Our DFT code, like VASP, is a plane-wave DFT code. r²SCAN+EpsX is a hybrid whose share of exact exchange is set by the crystal's calculated ε∞. These logs supplement a report on the compound, whose other calculations supply the inputs that aren't derived here.

S556, an ordered state, as relaxed in r²SCAN+rVV10 with no U, in fractional coordinates:
P1; a 10.359, b 12.748, c 15.714, α 66.5, β 73.7, γ 85.5
La 0.955 0.211 0.953
La 0.095 0.815 0.029
La 0.604 0.530 0.633
La 0.759 0.883 0.272
Ce 0.419 0.229 0.948
Ce 0.275 0.116 0.714
Zn 0.023 0.595 0.922
Zn 0.076 0.850 0.643
Zn 0.341 0.267 0.242
Zn 0.694 0.317 0.209
Zn 0.669 0.741 0.745
Zn 0.952 0.150 0.356
Pb 0.101 0.552 0.599
Pb 0.605 0.791 0.026
Pb 0.738 0.139 0.683
Pb 0.303 0.862 0.297
Pb 0.926 0.464 0.390
Pb 0.420 0.475 0.361
Br 0.315 0.745 0.121
Br 0.625 0.512 0.161
Br 0.559 0.675 0.913
Br 0.564 0.003 0.877
Br 0.837 0.900 0.688
Br 0.082 0.810 0.504
Br 0.390 0.604 0.533
Br 0.142 0.667 0.746
Br 0.551 0.731 0.262
Br 0.483 0.276 0.727
Br 0.867 0.443 0.964
Br 0.904 0.769 0.926
Br 0.806 0.585 0.722
Br 0.145 0.354 0.778
Br 0.638 0.409 0.468
Br 0.958 0.201 0.487
Br 0.904 0.337 0.245
Br 0.894 0.670 0.208
Br 0.163 0.580 0.021
Br 0.427 0.478 0.832
Br 0.713 0.266 0.878
Br 0.468 0.334 0.077
Br 0.863 0.394 0.609
Br 0.831 0.960 0.048
Br 0.188 0.104 0.300
Br 0.222 0.426 0.266
Br 0.143 0.264 0.046
Br 0.462 0.024 0.109
Br 0.981 0.098 0.792
Br 0.273 0.868 0.830
Br 0.221 0.013 0.586
Br 0.239 0.321 0.548
Br 0.494 0.230 0.348
Br 0.752 0.159 0.154
Br 0.054 0.927 0.193
Br 0.805 0.993 0.404
Br 0.214 0.069 0.935
Br 0.160 0.613 0.386
Br 0.537 0.766 0.637
Br 0.546 0.078 0.607
Br 0.489 0.932 0.374
Br 0.795 0.683 0.445
La has 8 Br at 2.88–3.44 Å; Ce has 7 Br at 2.93–3.18 Å; Zn has 4 Br at 2.35–2.50 Å; Pb has 6 to 8 Br at 2.87–3.46 Å (uncounted ones from 3.47).
By those neighbours, the La polyhedra share corners, edges and faces with one another and form isolated groups; the Ce polyhedra share edges with one another and form isolated groups; the Zn polyhedra share corners with one another and form isolated groups and chains; the Pb polyhedra share corners and edges with one another and form sheets. All the bonds between cations and anions together form a three-dimensional network.

A calculation below may use another cell or other axes, or relax the structure again.

## Magnetism of La2CeZn3Pb3Br21, polymorph S556

These runs look for the magnetic ground state. They fix a Hubbard U, try several fillings of the open shells, and go on to compare spin orders where there are any to compare.

Starting structure, polymorph S556, as r²SCAN+rVV10 relaxed it
atoms  volume (Å³ an atom)
60     30.414

Our DFT code, linear response in r²SCAN+U, polymorph S556, in a first state, with U in = Ce 4.0 eV, cell repeated 1×1×1
Crystal: 60 atoms, lattice volume = 1824.850 Å³
The response gave no U.

Mean energy of the shell's filled levels (eV), polymorph S556, and the U at which r²SCAN+U meets HSE06: U in + (HSE06 − at U in) / (at U in + 1 − at U in)
element  measured from                       HSE06  at U in  at U in + 1  U (eV)
Ce       the mean of the filled Br p levels  1.284  0.393    -0.14        2.33

Our DFT code, linear response in r²SCAN+U, polymorph S556, in the lowest state of an earlier search, with U in = Ce 2.33 eV, cell repeated 1×1×1
Crystal: 60 atoms, lattice volume = 1824.850 Å³
Ce (atom 52 and its equivalents): n₀ = 1.1649, χ₀ = -0.0678 eV⁻¹, χ = -0.0531 eV⁻¹, U = 4.106 eV
Ce (atom 53 and its equivalents): n₀ = 1.1657, χ₀ = -0.0685 eV⁻¹, χ = -0.0534 eV⁻¹, U = 4.128 eV

Our DFT code, linear response in r²SCAN+U, polymorph S556, in the lowest state of an earlier search, with U in = Ce 4.12 eV, cell repeated 1×1×1
Crystal: 60 atoms, lattice volume = 1824.850 Å³
Ce (atom 52 and its equivalents): n₀ = 1.1251, χ₀ = -0.0446 eV⁻¹, χ = -0.0384 eV⁻¹, U = 3.597 eV
Ce (atom 53 and its equivalents): n₀ = 1.1255, χ₀ = -0.0450 eV⁻¹, χ = -0.0387 eV⁻¹, U = 3.622 eV

Our DFT code, linear response in r²SCAN+U, polymorph S556, in the lowest state of the search below, with U in = Ce 3.61 eV, cell repeated 1×1×1
Crystal: 60 atoms, lattice volume = 1824.850 Å³
Ce (atom 52 and its equivalents): n₀ = 1.1352, χ₀ = -0.0502 eV⁻¹, χ = -0.0422 eV⁻¹, U = 3.748 eV
Ce (atom 53 and its equivalents): n₀ = 1.1357, χ₀ = -0.0507 eV⁻¹, χ = -0.0426 eV⁻¹, U = 3.761 eV

U by element, polymorph S556. The U used comes from the state before the last search, as the mean over that element's sites, and the last column is how far it moves when recalculated in that search's lowest state
element  U used (eV)  from             change (eV)
Ce       3.61         linear response  0.14

Occupation-matrix control in r²SCAN+U, polymorph S556, Ce with 1 electrons: 11 of 11 starts converged (its two orbital bases give 11 distinct high-spin fillings), and the lowest 10 are listed.

start                above lowest (eV an ion)  gap (eV)  moments (μB)
↑ x3, ↓ none         0.0000                    3.53      Ce -1.00,+1.00
↑ y3, ↓ none         0.0000                    3.53      Ce +1.00,+1.00
↑ xyz, ↓ none        0.0015                    3.53      Ce +1.00,+1.00
↑ yz2, ↓ none        0.0142                    3.54      Ce +0.99,+0.99
↑ y(z2-x2), ↓ none   0.0146                    3.54      Ce +0.99,+0.99
↑ xz2, ↓ none        0.0172                    3.54      Ce +0.99,+0.99
↑ x(y2-z2), ↓ none   0.0176                    3.54      Ce +0.99,+0.99
↑ z(x2-y2), ↓ none   0.0313                    3.51      Ce +0.99,+0.99
↑ z3, ↓ none         0.1764                    3.27      Ce +0.99,+0.99
↑ y(3x2-y2), ↓ none  0.2375                    3.21      Ce +0.99,+0.99

The routes to the ground state at that U, polymorph S556. Each is named for its start, which the run is free to leave. The fillings tried have the nominal charge's count of electrons, or one within an electron of it. Where none of them beat the state that the search began with, an element's lowest filling is that state's
route                          E (eV)         gap (eV)  moments (μB)
lowest of all                  -247106.74116  3.534     Ce -1.00,+1.00
each element's lowest filling  -247106.74108  3.53      Ce +1.00,+1.00
Our code's search              -247106.74115  3.534     Ce -1.00,+1.00
U-ramping                      not converged            none

Unlike fillings after relaxation of the cell and atoms in r²SCAN+U+D4, polymorph S556. The spin orders are calculated on filling 2
state      atoms  volume (Å³ an atom)  space group  E (eV)         gap (eV)  moments (μB)
filling 1  60     30.859               P1           -247112.79179  3.517     Ce +1.00,+1.00
filling 2  60     30.859               P1           -247112.7918   3.517     Ce +1.00,+1.00

The primitive cell to which the supercells and wavevectors below refer, and its spins, polymorph S556
a =  10.4015  -0.0124   0.0253  (Å; length 10.402)
b =   0.9778  12.7691   0.0018  (Å; length 12.807)
c =   4.4676   5.9634  13.9500  (Å; length 15.815)
element  fractional position   moment (μB)
Ce       0.4187 0.2285 0.9478  +1.00
Ce       0.2749 0.1173 0.7146  +1.00

Collinear spin orders in r²SCAN+U, polymorph S556, with the occupation matrices held (which in tests changed such energies by up to about a third): the lowest 14 of 14, each against parallel spins in its own supercell (rows of the matrix on the primitive cell)
supercell    spins  above parallel (meV a primitive cell)  gap (eV)
100/011/002  uddu   -0.063                                 3.53
100/010/002  uddu   -0.063                                 3.52
100/020/001  uddu   -0.060                                 3.53
100/010/001  ud     -0.060                                 3.52
200/010/001  uddu   -0.060                                 3.52
101/011/002  uddu   -0.059                                 3.52
101/010/002  uddu   -0.059                                 3.52
110/020/001  uddu   -0.059                                 3.52
101/010/002  uudd   -0.001                                 3.52
100/010/002  uudd   -0.001                                 3.51
200/010/001  uudd   -0.000                                 3.52
101/011/002  uudd   -0.000                                 3.52
110/020/001  uudd   -0.000                                 3.52
100/011/002  uudd   0.000                                  3.52

The order that is called the lowest from here on, polymorph S556
ud in 100/010/001
It lies 0.003 meV a primitive cell above uddu in 100/011/002, and is taken because a near-tie goes to the earlier supercell in a fixed list, and to parallel spins.

Heisenberg fit, E = −Σ J s·s′ over pairs of unit spins within 11.83 Å, polymorph S556: 14 orders, rms energy 0.046 meV, rms miss of an order that is left out 0.001 meV
pair   distance (Å)  pairs a cell  J (meV)  error (meV)
Ce–Ce  5.05–5.05     1             -0.030   0.000
Ce–Ce  8.86–8.86     1             -0.001   0.000
Ce–Ce  10.40–10.40   2             0.000    0.000
Ce–Ce  10.61–10.61   1             -0.000   0.000
Ce–Ce  11.30–11.30   1             0.000    0.000

Our DFT code, HSE06, polymorph S556, the lowest order, run in supercell 100/010/002
Crystal: 120 atoms, lattice volume = 3703.134 Å³
Magnetization: 0.0000 μB (518.0000 up, 518.0000 down)
Absolute magnetization: 4.3127 μB (∫|ρ↑−ρ↓|, with the PAW one-centre terms)
E sigma→0 (E₀):  -493212.419279 eV

Our DFT code, HSE06, polymorph S556, a rival (uddu in 100/010/002), run in supercell 100/010/002
Crystal: 120 atoms, lattice volume = 3703.134 Å³
Magnetization: 0.0000 μB (518.0000 up, 518.0000 down)
Absolute magnetization: 4.3132 μB (∫|ρ↑−ρ↓|, with the PAW one-centre terms)
E sigma→0 (E₀):  -493212.419278 eV

That rival above the lowest order, polymorph S556. It is the closest among the orders that fit one supercell with the lowest, kept their moments before the hybrid and differ from it in the fitted pairs' alignments. The hybrid's difference is rounded to a hundredth of a meV
functional  meV a primitive cell
r²SCAN+U    -0.003
HSE06       0.000
other orders that lie below that rival in r²SCAN+U and weren't run in HSE06: 1, the nearest within 0.003 meV of the lowest

No Monte Carlo for polymorph S556, as the fit doesn't determine the couplings: the orders' rms energy is under a tenth of a meV
range of the orders' energies, a spin, over k_B (K): 0.369

The lowest order after its own relaxation in r²SCAN+U+D4, polymorph S556
state         atoms  volume (Å³ an atom)  space group  E (eV)         gap (eV)  moments (μB)
lowest order  60     30.859               P1           -247112.79187  3.523     Ce +1.00,-1.00



Our DFT code, the run with spin–orbit coupling, polymorph S556. Fully relativistic potentials give this energy a zero of its own.
r²SCAN+U gives a shell that isn't half full too little orbital moment, in an f shell by several times, so its orbital and total moments here are unreliable
Magnetization: |M| = 0.0001 μB,  M = (+0.0000, +0.0000, -0.0001) μB
E sigma→0 (E₀):  -246662.148120 eV
--- Hubbard shell moments (per corrected site; Tr N in electrons; μ in μ_B) ---
  shell 0 (Ce): Tr N=1.1321  μ_S=(+1.0026, +0.0000, +0.0000)  μ_L=(-0.2047, +0.0037, +0.0049)  μ=(+0.7979, +0.0037, +0.0049)
  shell 1 (Ce): Tr N=1.1321  μ_S=(-1.0035, +0.0000, -0.0003)  μ_L=(+0.2016, -0.0035, -0.0038)  μ=(-0.8019, -0.0035, -0.0041)

Our DFT code, high-frequency dielectric tensor by linear response in HSE06, polymorph S556, and the hybrid's share of exact exchange
  4.187    0.024   -0.107
  0.024    3.993    0.019
 -0.106    0.019    4.055
3 / trace = 3 / 12.235 = 0.245
Our DFT code warned that the k-mesh looks too coarse for this response.

On the structure relaxed in r2SCAN+EpsX+D4, polymorph S556 (60 atoms, P1, 30.527 Å³ an atom). The gaps are between the points of a coarse k-mesh, and so are upper limits
method and order                E (eV)         gap (eV)  net moment (μB)  moments (μB)
r2SCAN+EpsX+D4, lowest order    -247069.94959  5.318     0.0              Ce +1.00,-1.00
r2SCAN+EpsX+D4, parallel spins  -247069.94949  5.299     2.0              Ce +1.00,+1.00
HSE06+D4, lowest order          -246621.73266  4.341     0.0              Ce +0.99,-0.99

The lowest order's own cell after that relaxation, and its moments over 0.3 μB, polymorph S556
a =  10.3682  -0.0109   0.0227  (Å; length 10.368)
b =   0.9765  12.7207   0.0092  (Å; length 12.758)
c =   4.4509   5.9496  13.8993  (Å; length 15.761)
element  fractional position   moment (μB)
Ce       0.4188 0.2289 0.9480  +1.00
Ce       0.2753 0.1174 0.7142  -1.00

### Limits

An order is the lowest only among the collinear ones that were tried, and on the one state of the open shells that they started from. Any temperature is for classical spins with fitted couplings. For an open f shell that isn't half filled, those leave out the shell's large anisotropy, and the temperature is no prediction.

## Charges and bonding of La2CeZn3Pb3Br21 in polymorph S556

It is one ordered structure, in space group P1.

Bader's analysis divides space at the surfaces across which the electron density has no gradient, so that each nucleus has a basin. The basins were found in the density of all electrons, rebuilt from the projector-augmented waves, with the weights of Yu and Trinkle in critic2. The smooth valence density was then added up in them, since a grid can't resolve the cusps at the nuclei.

The cell has 60 atoms, and these vectors in Å, which fix the axes x, y and z and all fractional coordinates: a₁ = (10.3592, 0.0035, -0.0052); a₂ = (0.9933, 12.7092, 0.0011); a₃ = (4.4178, 5.9438, 13.8596). The density is that of r²SCAN+rVV10 in VASP at 600 eV, on a 2×2×2 mesh of k-points, and is tabulated on a grid of 180×216×270 points. A Hubbard U − J of 7.1 eV on the f shell of Ce is added, as calculated in VASP for this composition, from linear response, and the structure is kept as it was relaxed, without a U and with the relaxation's own spins. The spins are in the lowest collinear order that was found for a cell of 60 atoms, with opposed sublattices.

```
       N       E                     dE             d eps       ncg     rms          rms(c)
DAV:   1     0.745698848773E+04    0.74570E+04   -0.21784E+05 15780   0.324E+03
DAV:   2     0.208676975720E+04   -0.53702E+04   -0.47632E+04 13305   0.863E+02
DAV:   3    -0.315101306605E+03   -0.24019E+04   -0.22145E+04 16035   0.478E+02
DAV:   4    -0.112029406827E+04   -0.80519E+03   -0.72271E+03 20580   0.299E+02
DAV:   5    -0.127827049333E+04   -0.15798E+03   -0.15089E+03 20820   0.154E+02
DAV:   6    -0.130553880286E+04   -0.27268E+02   -0.26610E+02 21120   0.572E+01    0.575E+01
DAV:   7    -0.119360327793E+04    0.11194E+03   -0.94718E+01 18390   0.813E+01    0.409E+01
DAV:   8    -0.119723992792E+04   -0.36366E+01   -0.33286E+01 20865   0.275E+01    0.389E+01
DAV:   9    -0.119695217262E+04    0.28776E+00   -0.10812E+01 20895   0.156E+01    0.290E+01
DAV:  10    -0.119562990351E+04    0.13223E+01   -0.49736E+00 20760   0.920E+00    0.199E+01
DAV:  11    -0.119751654526E+04   -0.18866E+01   -0.62718E+00 19965   0.833E+00    0.254E+01
DAV:  12    -0.119760816760E+04   -0.91622E-01   -0.21461E+00 20700   0.680E+00    0.286E+01
DAV:  13    -0.119763007656E+04   -0.21909E-01   -0.25141E-01 21120   0.255E+00    0.299E+01
DAV:  14    -0.119744948844E+04    0.18059E+00   -0.83903E-02 21105   0.134E+00    0.296E+01
DAV:  15    -0.119714501316E+04    0.30448E+00   -0.18263E+00 20310   0.194E+00    0.271E+01
DAV:  16    -0.119642695532E+04    0.71806E+00   -0.60013E+00 19965   0.362E+00    0.224E+01
DAV:  17    -0.119610641640E+04    0.32054E+00   -0.68019E-01 20340   0.281E+00    0.175E+01
DAV:  18    -0.119593391726E+04    0.17250E+00   -0.17573E-01 20430   0.240E+00    0.127E+01
DAV:  19    -0.119665812310E+04   -0.72421E+00   -0.37751E-01 21000   0.152E+00    0.811E+00
DAV:  20    -0.119727717193E+04   -0.61905E+00   -0.14479E-01 20790   0.157E+00    0.700E+00
DAV:  21    -0.119803808424E+04   -0.76091E+00   -0.49051E-01 19305   0.320E+00    0.712E+00
DAV:  22    -0.119848639894E+04   -0.44831E+00   -0.15161E+00 20880   0.202E+00    0.726E+00
DAV:  23    -0.119875295544E+04   -0.26656E+00   -0.28576E-01 20865   0.151E+00    0.731E+00
DAV:  24    -0.119927685077E+04   -0.52390E+00   -0.65816E-01 20445   0.250E+00    0.691E+00
DAV:  25    -0.119960644362E+04   -0.32959E+00   -0.11450E+00 20715   0.307E+00    0.605E+00
DAV:  26    -0.119963101869E+04   -0.24575E-01   -0.52192E-01 20850   0.166E+00    0.578E+00
DAV:  27    -0.119965473614E+04   -0.23717E-01   -0.16065E-01 20250   0.884E-01    0.504E+00
DAV:  28    -0.119967033108E+04   -0.15595E-01   -0.48377E-02 20805   0.513E-01    0.451E+00
DAV:  29    -0.119967745490E+04   -0.71238E-02   -0.13855E-02 20265   0.378E-01    0.400E+00
DAV:  30    -0.119968065482E+04   -0.31999E-02   -0.74810E-03 19500   0.284E-01    0.354E+00
DAV:  31    -0.119966811108E+04    0.12544E-01   -0.68773E-02 18525   0.120E+00    0.255E+00
DAV:  32    -0.119968763591E+04   -0.19525E-01   -0.12155E-01 20400   0.129E+00    0.146E+00
DAV:  33    -0.119968070143E+04    0.69345E-02   -0.62427E-02 20910   0.101E+00    0.115E+00
DAV:  34    -0.119967013299E+04    0.10568E-01   -0.41690E-02 20295   0.622E-01    0.104E+00
DAV:  35    -0.119967768191E+04   -0.75489E-02   -0.17815E-02 20220   0.354E-01    0.954E-01
DAV:  36    -0.119968012654E+04   -0.24446E-02   -0.20195E-03 18015   0.142E-01    0.924E-01
DAV:  37    -0.119968053439E+04   -0.40786E-03   -0.45351E-04 13260   0.644E-02    0.924E-01
DAV:  38    -0.119968031849E+04    0.21590E-03   -0.10329E-04 11025   0.330E-02    0.925E-01
DAV:  39    -0.119968037439E+04   -0.55891E-04   -0.16083E-04 12000   0.445E-02    0.935E-01
DAV:  40    -0.119969175441E+04   -0.11380E-01   -0.51909E-03 14985   0.202E-01    0.841E-01
DAV:  41    -0.119972206527E+04   -0.30311E-01   -0.39549E-02 17850   0.521E-01    0.657E-01
DAV:  42    -0.119974470533E+04   -0.22640E-01   -0.54272E-02 20625   0.556E-01    0.680E-01
DAV:  43    -0.119975022719E+04   -0.55219E-02   -0.17670E-02 19410   0.293E-01    0.620E-01
DAV:  44    -0.119975260950E+04   -0.23823E-02   -0.61455E-03 18975   0.209E-01    0.556E-01
DAV:  45    -0.119975534798E+04   -0.27385E-02   -0.11055E-02 18750   0.325E-01    0.645E-01
DAV:  46    -0.119975953188E+04   -0.41839E-02   -0.12275E-02 19830   0.334E-01    0.863E-01
DAV:  47    -0.119976237454E+04   -0.28427E-02   -0.50701E-03 20220   0.198E-01    0.106E+00
DAV:  48    -0.119976639958E+04   -0.40250E-02   -0.15550E-03 18150   0.148E-01    0.111E+00
DAV:  49    -0.119977509807E+04   -0.86985E-02   -0.64510E-03 18345   0.253E-01    0.113E+00
DAV:  50    -0.119979192060E+04   -0.16823E-01   -0.26323E-02 18450   0.543E-01    0.989E-01
DAV:  51    -0.119979992719E+04   -0.80066E-02   -0.17834E-02 19470   0.302E-01    0.825E-01
DAV:  52    -0.119980563297E+04   -0.57058E-02   -0.56898E-03 17985   0.235E-01    0.758E-01
DAV:  53    -0.119981059432E+04   -0.49613E-02   -0.55079E-03 18540   0.190E-01    0.683E-01
DAV:  54    -0.119981929346E+04   -0.86991E-02   -0.73757E-03 18345   0.353E-01    0.523E-01
DAV:  55    -0.119983352851E+04   -0.14235E-01   -0.42661E-02 19815   0.806E-01    0.390E-01
DAV:  56    -0.119983737301E+04   -0.38445E-02   -0.15494E-02 18495   0.280E-01    0.483E-01
DAV:  57    -0.119983529280E+04    0.20802E-02   -0.24452E-03 16830   0.213E-01    0.465E-01
DAV:  58    -0.119983889979E+04   -0.36070E-02   -0.22505E-03 17160   0.259E-01    0.517E-01
DAV:  59    -0.119984059232E+04   -0.16925E-02   -0.20509E-03 17925   0.120E-01    0.577E-01
DAV:  60    -0.119984340875E+04   -0.28164E-02   -0.41273E-03 17160   0.204E-01    0.626E-01
DAV:  61    -0.119984583486E+04   -0.24261E-02   -0.63714E-03 17865   0.291E-01    0.688E-01
DAV:  62    -0.119984659319E+04   -0.75833E-03   -0.27395E-03 16440   0.138E-01    0.628E-01
DAV:  63    -0.119984745693E+04   -0.86374E-03   -0.70254E-04 13830   0.121E-01    0.680E-01
DAV:  64    -0.119984897547E+04   -0.15185E-02   -0.41761E-03 18045   0.188E-01    0.750E-01
DAV:  65    -0.119984968591E+04   -0.71044E-03   -0.14140E-03 16950   0.112E-01    0.787E-01
DAV:  66    -0.119984995737E+04   -0.27146E-03   -0.96276E-04 12630   0.583E-02    0.786E-01
DAV:  67    -0.119985022318E+04   -0.26582E-03   -0.36991E-04 11130   0.596E-02    0.740E-01
DAV:  68    -0.119985051607E+04   -0.29289E-03   -0.38640E-04 12930   0.833E-02    0.748E-01
DAV:  69    -0.119985072294E+04   -0.20686E-03   -0.12463E-03 11910   0.674E-02    0.674E-01
DAV:  70    -0.119985076532E+04   -0.42388E-04   -0.80475E-04 11820   0.577E-02    0.614E-01
DAV:  71    -0.119985097036E+04   -0.20504E-03   -0.45619E-04 11790   0.565E-02    0.571E-01
DAV:  72    -0.119985159263E+04   -0.62227E-03   -0.35514E-03 16140   0.177E-01    0.517E-01
DAV:  73    -0.119985206731E+04   -0.47468E-03   -0.56007E-03 14955   0.103E-01    0.425E-01
DAV:  74    -0.119985212457E+04   -0.57263E-04   -0.46485E-03 13290   0.119E-01    0.261E-01
DAV:  75    -0.119985277156E+04   -0.64698E-03   -0.86806E-03 18375   0.172E-01    0.156E-01
DAV:  76    -0.119985314626E+04   -0.37470E-03   -0.27571E-03 14490   0.913E-02    0.105E-01
DAV:  77    -0.119985318200E+04   -0.35746E-04   -0.34796E-04 11310   0.832E-02    0.759E-02
DAV:  78    -0.119985331319E+04   -0.13119E-03   -0.11607E-03 10665   0.623E-02    0.748E-02
DAV:  79    -0.119985347594E+04   -0.16275E-03   -0.59366E-04 11715   0.663E-02    0.527E-02
DAV:  80    -0.119985347066E+04    0.52807E-05   -0.10227E-04  9270   0.425E-02
   1 F= -.11998535E+04 E0= -.11998535E+04  d E =-.159249E-35  mag=     0.0000
```

This is critic2's table, with the atoms in order of atomic number. Volumes are in bohr³, each of 0.14818 Å³. The last column has the valence electrons in each basin, and the columns cp, ncp and mult, which label the sites, aren't used. Nor are Pop and Lap, the sums of the whole density and its Laplacian, which the cusps spoil.

```
* Integrated atomic properties
# Integrable properties 1 to 4
# Id   cp   ncp   Name  Z   mult     Volume            Pop             Lap          electrons
  1    1    1      Zn   30  --   9.48448078E+01  2.86719030E+01 -8.95486165E-01  1.09794820E+01
  2    2    2      Zn   30  --   9.40994567E+01  2.78850532E+01  7.82797727E+00  1.09701866E+01
  3    3    3      Zn   30  --   9.26762120E+01  2.80818787E+01  1.17861819E-02  1.09808440E+01
  4    4    4      Zn   30  --   8.84320262E+01  2.81592332E+01 -2.00392078E-01  1.09542633E+01
  5    5    5      Zn   30  --   9.36886877E+01  2.90805412E+01 -8.03617420E-01  1.09811570E+01
  6    6    6      Zn   30  --   9.44279534E+01  2.80815846E+01  1.32652103E+00  1.09792084E+01
  7    7    7      Br   35  --   2.39974570E+02  3.46601992E+01 -4.85926530E-01  7.63537049E+00
  8    8    8      Br   35  --   2.37590627E+02  3.42005299E+01  1.74731906E-01  7.56605067E+00
  9    9    9      Br   35  --   2.49567074E+02  3.47353972E+01  5.14035760E+00  7.51002448E+00
  10   10   10     Br   35  --   2.35122619E+02  3.42157959E+01  1.29080527E+00  7.61530415E+00
  11   11   11     Br   35  --   2.30938529E+02  3.43559843E+01 -2.06003001E+00  7.54106267E+00
  12   12   12     Br   35  --   2.37604797E+02  3.66337171E+01 -6.95324582E+00  7.56359732E+00
  13   13   13     Br   35  --   2.40327734E+02  3.46907929E+01  2.04905303E-01  7.64215814E+00
  14   14   14     Br   35  --   2.29569463E+02  3.43443271E+01 -4.46867035E+00  7.51963944E+00
  15   15   15     Br   35  --   2.17764822E+02  3.66993369E+01 -2.53800146E+00  7.64133390E+00
  16   16   16     Br   35  --   2.09738612E+02  3.53314425E+01 -2.08034897E+00  7.69532973E+00
  17   17   17     Br   35  --   2.39574204E+02  3.49284897E+01  2.72698298E-01  7.57955128E+00
  18   18   18     Br   35  --   2.29975851E+02  3.93682483E+01  1.87062606E+00  7.61186869E+00
  19   19   19     Br   35  --   2.28752052E+02  3.74150956E+01  1.53604178E+00  7.60830690E+00
  20   20   20     Br   35  --   2.32965777E+02  3.50850581E+01 -4.01499372E+00  7.66478761E+00
  21   21   21     Br   35  --   2.42096625E+02  3.44918430E+01 -4.62685694E-01  7.63347567E+00
  22   22   22     Br   35  --   2.34586692E+02  3.41393117E+01 -2.22367702E+00  7.56092351E+00
  23   23   23     Br   35  --   2.32489257E+02  3.63522143E+01 -4.13139027E+00  7.51783782E+00
  24   24   24     Br   35  --   2.39951559E+02  3.58383040E+01  3.01318132E+00  7.66752605E+00
  25   25   25     Br   35  --   2.49825542E+02  3.43350223E+01  6.04034804E+01  7.55112950E+00
  26   26   26     Br   35  --   2.43543178E+02  3.49754491E+01 -1.84034301E-01  7.65821950E+00
  27   27   27     Br   35  --   2.38152029E+02  3.43225515E+01 -1.00940352E+00  7.68601815E+00
  28   28   28     Br   35  --   2.38244531E+02  3.92394731E+01 -1.53205690E+00  7.57564705E+00
  29   29   29     Br   35  --   2.17220903E+02  3.44275935E+01  3.14740483E-01  7.64151507E+00
  30   30   30     Br   35  --   2.17581490E+02  3.46006848E+01 -3.59559323E-01  7.69837786E+00
  31   31   31     Br   35  --   2.28645648E+02  3.47044414E+01 -9.99257541E-01  7.52683768E+00
  32   32   32     Br   35  --   2.32737869E+02  3.85653315E+01  3.83504532E-01  7.56040077E+00
  33   33   33     Br   35  --   2.45165620E+02  3.46019664E+01 -1.60887684E+00  7.67110835E+00
  34   34   34     Br   35  --   2.38232118E+02  3.46817669E+01  4.00617664E+00  7.65870883E+00
  35   35   35     Br   35  --   2.41526746E+02  3.46890212E+01  1.26715167E+00  7.69524562E+00
  36   36   36     Br   35  --   2.42848647E+02  3.51842612E+01  1.73285146E+00  7.66504389E+00
  37   37   37     Br   35  --   2.53730196E+02  3.61449236E+01  1.16670216E+00  7.56815459E+00
  38   38   38     Br   35  --   2.42212098E+02  3.82007539E+01  2.39068491E+00  7.65562208E+00
  39   39   39     Br   35  --   2.33649755E+02  3.48589021E+01 -7.90340566E-01  7.50717368E+00
  40   40   40     Br   35  --   2.25358800E+02  3.45127018E+01 -1.15468910E-01  7.62338253E+00
  41   41   41     Br   35  --   2.42611147E+02  3.52762476E+01  1.77272130E+01  7.69098883E+00
  42   42   42     Br   35  --   2.52778549E+02  3.46301207E+01 -5.10723564E-01  7.56569257E+00
  43   43   43     Br   35  --   2.07767040E+02  3.46927590E+01 -2.35913403E+00  7.71514456E+00
  44   44   44     Br   35  --   2.17572211E+02  3.45298871E+01  1.82833561E+00  7.60914786E+00
  45   45   45     Br   35  --   2.52897286E+02  3.44352720E+01  1.41213569E+00  7.55213339E+00
  46   46   46     Br   35  --   2.56375590E+02  3.69208765E+01  2.38730418E+00  7.61293992E+00
  47   47   47     Br   35  --   2.52864300E+02  3.65754022E+01  2.47970288E-01  7.60842357E+00
  48   48   48     Br   35  --   2.37287280E+02  3.50817981E+01 -8.30682401E-01  7.67325268E+00
  49   49   49     La   57  --   1.43152298E+02  5.33232101E+01 -6.52567759E-01  8.98177747E+00
  50   50   50     La   57  --   1.43764391E+02  1.09041889E+02 -7.47345381E+01  8.98157508E+00
  51   51   51     La   57  --   1.44586999E+02  5.32658022E+01 -1.46230935E+00  8.97643079E+00
  52   52   52     La   57  --   1.45426326E+02  5.31780803E+01 -5.81483215E-01  8.96999192E+00
  53   53   53     Ce   58  --   1.38526145E+02  5.40519664E+01  1.15819592E+00  9.95476274E+00
  54   54   54     Ce   58  --   1.39044384E+02  5.44245584E+01  1.02413929E+00  9.95515682E+00
  55   55   55     Pb   82  --   1.61086324E+02  8.14275791E+01 -1.33354851E+00  1.47614788E+01
  56   56   56     Pb   82  --   1.68166482E+02  8.92305703E+01 -9.70117730E-01  1.47781334E+01
  57   57   57     Pb   82  --   1.64708356E+02  8.19306253E+01  1.09967516E+00  1.47674372E+01
  58   58   58     Pb   82  --   1.64016714E+02  7.87415842E+01  1.62870907E-01  1.47650753E+01
  59   59   59     Pb   82  --   1.63123633E+02  7.67449875E+01 -8.44027230E-01  1.47583963E+01
  60   60   60     Pb   82  --   1.63508390E+02  7.57820992E+01  8.13830940E-01  1.47601859E+01
------------------------------------------------------------------------------------------------
  Sum                            1.23146990E+04  2.51877644E+03  1.00115360E-10  5.30000000E+02
```

critic2 took 27.1 s, reading the grids included, with 16 threads (AMD EPYC).

The basins hold 530.000 of the cell's 530 valence electrons, and fill 1824.85 of its 1824.85 Å³. An atom's charge is the valence count that the calculation gives it, less the electrons N in its basin. Its radius is that of a sphere of the basin's volume.

The moments are sums of VASP's spin density in soft-edged spheres round the atoms, as large as can be without overlapping (radii Ce 1.33 Å). They miss the spin between the spheres, so they can lie below VASP's projected moments.

| Site | Atoms | Fractional position | Valence | N | Charge (e) | Volume (Å³) | Radius (Å) | Moment in a sphere (μB) |
| --- | --- | --- | --- | --- | --- | --- | --- | --- |
| La1 | 1 | 0.955 0.211 0.953 | 11 | 8.982 | +2.018 | 21.21 | 1.72 | 0.00 |
| La2 | 1 | 0.095 0.815 0.029 | 11 | 8.982 | +2.018 | 21.30 | 1.72 | 0.00 |
| La3 | 1 | 0.604 0.530 0.633 | 11 | 8.976 | +2.024 | 21.43 | 1.72 | 0.00 |
| La4 | 1 | 0.759 0.883 0.272 | 11 | 8.970 | +2.030 | 21.55 | 1.73 | 0.00 |
| Ce1 | 1 | 0.419 0.229 0.948 | 12 | 9.955 | +2.045 | 20.53 | 1.70 | +1.00 |
| Ce2 | 1 | 0.275 0.116 0.714 | 12 | 9.955 | +2.045 | 20.60 | 1.70 | -1.00 |
| Zn1 | 1 | 0.023 0.595 0.922 | 12 | 10.979 | +1.021 | 14.05 | 1.50 | 0.00 |
| Zn2 | 1 | 0.076 0.850 0.643 | 12 | 10.970 | +1.030 | 13.94 | 1.49 | 0.00 |
| Zn3 | 1 | 0.341 0.267 0.242 | 12 | 10.981 | +1.019 | 13.73 | 1.49 | 0.00 |
| Zn4 | 1 | 0.694 0.317 0.209 | 12 | 10.954 | +1.046 | 13.10 | 1.46 | 0.00 |
| Zn5 | 1 | 0.669 0.741 0.745 | 12 | 10.981 | +1.019 | 13.88 | 1.49 | 0.00 |
| Zn6 | 1 | 0.952 0.150 0.356 | 12 | 10.979 | +1.021 | 13.99 | 1.49 | 0.00 |
| Pb1 | 1 | 0.101 0.552 0.599 | 16 | 14.761 | +1.239 | 23.87 | 1.79 | 0.00 |
| Pb2 | 1 | 0.605 0.791 0.026 | 16 | 14.778 | +1.222 | 24.92 | 1.81 | 0.00 |
| Pb3 | 1 | 0.738 0.139 0.683 | 16 | 14.767 | +1.233 | 24.41 | 1.80 | 0.00 |
| Pb4 | 1 | 0.303 0.862 0.297 | 16 | 14.765 | +1.235 | 24.30 | 1.80 | 0.00 |
| Pb5 | 1 | 0.926 0.464 0.390 | 16 | 14.758 | +1.242 | 24.17 | 1.79 | 0.00 |
| Pb6 | 1 | 0.420 0.475 0.361 | 16 | 14.760 | +1.240 | 24.23 | 1.80 | 0.00 |
| Br1 | 1 | 0.315 0.745 0.121 | 7 | 7.635 | -0.635 | 35.56 | 2.04 | 0.00 |
| Br2 | 1 | 0.625 0.512 0.161 | 7 | 7.566 | -0.566 | 35.21 | 2.03 | 0.00 |
| Br3 | 1 | 0.559 0.675 0.913 | 7 | 7.510 | -0.510 | 36.98 | 2.07 | 0.00 |
| Br4 | 1 | 0.564 0.003 0.877 | 7 | 7.615 | -0.615 | 34.84 | 2.03 | 0.00 |
| Br5 | 1 | 0.837 0.900 0.688 | 7 | 7.541 | -0.541 | 34.22 | 2.01 | 0.00 |
| Br6 | 1 | 0.082 0.810 0.504 | 7 | 7.564 | -0.564 | 35.21 | 2.03 | 0.00 |
| Br7 | 1 | 0.390 0.604 0.533 | 7 | 7.642 | -0.642 | 35.61 | 2.04 | 0.00 |
| Br8 | 1 | 0.142 0.667 0.746 | 7 | 7.520 | -0.520 | 34.02 | 2.01 | 0.00 |
| Br9 | 1 | 0.551 0.731 0.262 | 7 | 7.641 | -0.641 | 32.27 | 1.98 | 0.00 |
| Br10 | 1 | 0.483 0.276 0.727 | 7 | 7.695 | -0.695 | 31.08 | 1.95 | 0.00 |
| Br11 | 1 | 0.867 0.443 0.964 | 7 | 7.580 | -0.580 | 35.50 | 2.04 | 0.00 |
| Br12 | 1 | 0.904 0.769 0.926 | 7 | 7.612 | -0.612 | 34.08 | 2.01 | 0.00 |
| Br13 | 1 | 0.806 0.585 0.722 | 7 | 7.608 | -0.608 | 33.90 | 2.01 | 0.00 |
| Br14 | 1 | 0.145 0.354 0.778 | 7 | 7.665 | -0.665 | 34.52 | 2.02 | 0.00 |
| Br15 | 1 | 0.638 0.409 0.468 | 7 | 7.633 | -0.633 | 35.88 | 2.05 | 0.00 |
| Br16 | 1 | 0.958 0.201 0.487 | 7 | 7.561 | -0.561 | 34.76 | 2.02 | 0.00 |
| Br17 | 1 | 0.904 0.337 0.245 | 7 | 7.518 | -0.518 | 34.45 | 2.02 | 0.00 |
| Br18 | 1 | 0.894 0.670 0.208 | 7 | 7.668 | -0.668 | 35.56 | 2.04 | 0.00 |
| Br19 | 1 | 0.163 0.580 0.021 | 7 | 7.551 | -0.551 | 37.02 | 2.07 | 0.00 |
| Br20 | 1 | 0.427 0.478 0.832 | 7 | 7.658 | -0.658 | 36.09 | 2.05 | 0.00 |
| Br21 | 1 | 0.713 0.266 0.878 | 7 | 7.686 | -0.686 | 35.29 | 2.03 | 0.00 |
| Br22 | 1 | 0.468 0.334 0.077 | 7 | 7.576 | -0.576 | 35.30 | 2.04 | 0.00 |
| Br23 | 1 | 0.863 0.394 0.609 | 7 | 7.641 | -0.641 | 32.19 | 1.97 | 0.00 |
| Br24 | 1 | 0.831 0.960 0.048 | 7 | 7.698 | -0.698 | 32.24 | 1.97 | 0.00 |
| Br25 | 1 | 0.188 0.104 0.300 | 7 | 7.527 | -0.527 | 33.88 | 2.01 | 0.00 |
| Br26 | 1 | 0.222 0.426 0.266 | 7 | 7.560 | -0.560 | 34.49 | 2.02 | 0.00 |
| Br27 | 1 | 0.143 0.264 0.046 | 7 | 7.671 | -0.671 | 36.33 | 2.05 | 0.00 |
| Br28 | 1 | 0.462 0.024 0.109 | 7 | 7.659 | -0.659 | 35.30 | 2.04 | 0.00 |
| Br29 | 1 | 0.981 0.098 0.792 | 7 | 7.695 | -0.695 | 35.79 | 2.04 | 0.00 |
| Br30 | 1 | 0.273 0.868 0.830 | 7 | 7.665 | -0.665 | 35.99 | 2.05 | 0.00 |
| Br31 | 1 | 0.221 0.013 0.586 | 7 | 7.568 | -0.568 | 37.60 | 2.08 | 0.00 |
| Br32 | 1 | 0.239 0.321 0.548 | 7 | 7.656 | -0.656 | 35.89 | 2.05 | 0.00 |
| Br33 | 1 | 0.494 0.230 0.348 | 7 | 7.507 | -0.507 | 34.62 | 2.02 | 0.00 |
| Br34 | 1 | 0.752 0.159 0.154 | 7 | 7.623 | -0.623 | 33.39 | 2.00 | 0.00 |
| Br35 | 1 | 0.054 0.927 0.193 | 7 | 7.691 | -0.691 | 35.95 | 2.05 | 0.00 |
| Br36 | 1 | 0.805 0.993 0.404 | 7 | 7.566 | -0.566 | 37.46 | 2.08 | 0.00 |
| Br37 | 1 | 0.214 0.069 0.935 | 7 | 7.715 | -0.715 | 30.79 | 1.94 | 0.00 |
| Br38 | 1 | 0.160 0.613 0.386 | 7 | 7.609 | -0.609 | 32.24 | 1.97 | 0.00 |
| Br39 | 1 | 0.537 0.766 0.637 | 7 | 7.552 | -0.552 | 37.48 | 2.08 | 0.00 |
| Br40 | 1 | 0.546 0.078 0.607 | 7 | 7.613 | -0.613 | 37.99 | 2.09 | 0.00 |
| Br41 | 1 | 0.489 0.932 0.374 | 7 | 7.608 | -0.608 | 37.47 | 2.08 | 0.00 |
| Br42 | 1 | 0.795 0.683 0.445 | 7 | 7.673 | -0.673 | 35.16 | 2.03 | 0.00 |

For an error bar the charges were found again in r²SCAN+U with lighter settings: 500 eV, a 1×1×1 mesh, a grid of 144×180×216 points and no rVV10.

```
* Integrated atomic properties
# Integrable properties 1 to 4
# Id   cp   ncp   Name  Z   mult     Volume            Pop             Lap          electrons
  1    1    1      Zn   30  --   9.49540439E+01  3.04910734E+01 -5.03282602E-01  1.09803805E+01
  2    2    2      Zn   30  --   9.41668530E+01  4.02135807E+01  2.83515989E+01  1.09696350E+01
  3    3    3      Zn   30  --   9.27589359E+01  2.92578313E+01  1.65333542E+00  1.09822081E+01
  4    4    4      Zn   30  --   8.84106288E+01  3.68819092E+01 -9.88498437E+00  1.09533060E+01
  5    5    5      Zn   30  --   9.37553365E+01  2.82677924E+01 -9.39055467E-01  1.09827116E+01
  6    6    6      Zn   30  --   9.45359751E+01  3.73872395E+01  1.45524691E+01  1.09787027E+01
  7    7    7      Br   35  --   2.39758749E+02  3.44535938E+01  3.95455327E+00  7.63258355E+00
  8    8    8      Br   35  --   2.37767198E+02  3.77799511E+01 -5.09073754E+00  7.56817014E+00
  9    9    9      Br   35  --   2.49566168E+02  3.39695618E+01 -1.34258382E+00  7.51097351E+00
  10   10   10     Br   35  --   2.35252140E+02  3.41274479E+01 -1.17519662E+00  7.61770898E+00
  11   11   11     Br   35  --   2.31058807E+02  3.41518447E+01  1.22427235E+00  7.54254280E+00
  12   12   12     Br   35  --   2.37592814E+02  3.43394354E+01 -2.86596876E+01  7.56457327E+00
  13   13   13     Br   35  --   2.40138541E+02  3.55580342E+01 -4.65875729E-01  7.64083558E+00
  14   14   14     Br   35  --   2.29459549E+02  3.42778136E+01 -7.96195910E-01  7.51897150E+00
  15   15   15     Br   35  --   2.17790752E+02  3.41652838E+01 -5.19915060E-01  7.64349074E+00
  16   16   16     Br   35  --   2.09806759E+02  3.42992829E+01 -2.92063379E-01  7.69693175E+00
  17   17   17     Br   35  --   2.39661312E+02  3.54500792E+01  3.94149996E+00  7.58002434E+00
  18   18   18     Br   35  --   2.29726334E+02  3.43676233E+01 -6.27284914E-01  7.60850216E+00
  19   19   19     Br   35  --   2.28514271E+02  4.03801018E+01  9.07844936E-01  7.60476515E+00
  20   20   20     Br   35  --   2.33028756E+02  3.56510815E+01  1.14955859E+00  7.66568671E+00
  21   21   21     Br   35  --   2.42118811E+02  3.51636292E+01 -1.71408104E+00  7.63746492E+00
  22   22   22     Br   35  --   2.34573895E+02  3.88117375E+01 -1.49626348E+01  7.56263090E+00
  23   23   23     Br   35  --   2.32393586E+02  3.48973436E+01 -1.99968486E+00  7.51847824E+00
  24   24   24     Br   35  --   2.39974894E+02  3.42105851E+01  1.28275020E+00  7.66774561E+00
  25   25   25     Br   35  --   2.49901883E+02  3.39657199E+01  2.96370507E+00  7.54959901E+00
  26   26   26     Br   35  --   2.43643475E+02  3.43989976E+01  4.97359669E-01  7.66046328E+00
  27   27   27     Br   35  --   2.38081900E+02  3.42241610E+01 -1.54513805E+00  7.68438604E+00
  28   28   28     Br   35  --   2.38135119E+02  3.49049061E+01  2.24649135E+00  7.57598844E+00
  29   29   29     Br   35  --   2.17192675E+02  3.43495060E+01 -7.63275613E-02  7.64236378E+00
  30   30   30     Br   35  --   2.17619734E+02  3.45535848E+01 -3.30563307E-01  7.70002788E+00
  31   31   31     Br   35  --   2.28709438E+02  3.49177611E+01  5.39163716E-01  7.52839613E+00
  32   32   32     Br   35  --   2.32752414E+02  3.49952339E+01 -4.71004789E-01  7.56529283E+00
  33   33   33     Br   35  --   2.45123476E+02  3.41080370E+01  6.33634580E-02  7.67183282E+00
  34   34   34     Br   35  --   2.38288176E+02  3.40961285E+01 -1.01953628E+00  7.65973734E+00
  35   35   35     Br   35  --   2.41379216E+02  3.49122436E+01 -7.32183026E-01  7.69440848E+00
  36   36   36     Br   35  --   2.42692668E+02  3.41187485E+01  3.08138485E+00  7.66292976E+00
  37   37   37     Br   35  --   2.53666228E+02  3.40994418E+01  2.51667351E-01  7.56656475E+00
  38   38   38     Br   35  --   2.42149723E+02  3.41261940E+01  2.13412044E+00  7.65418544E+00
  39   39   39     Br   35  --   2.33807857E+02  3.43731858E+01  8.52784925E-01  7.51008574E+00
  40   40   40     Br   35  --   2.25443438E+02  3.45451125E+01  1.08969967E+01  7.62452343E+00
  41   41   41     Br   35  --   2.42566650E+02  3.44704076E+01  2.24585289E+00  7.69347628E+00
  42   42   42     Br   35  --   2.52764950E+02  3.64416044E+01 -1.18747974E+00  7.56726829E+00
  43   43   43     Br   35  --   2.07785206E+02  3.54374306E+01  6.06082934E-01  7.71536074E+00
  44   44   44     Br   35  --   2.17624601E+02  3.42208419E+01 -1.02449146E+00  7.61420369E+00
  45   45   45     Br   35  --   2.52966035E+02  3.41191876E+01  2.04339881E+00  7.55145555E+00
  46   46   46     Br   35  --   2.56122869E+02  3.50655123E+01  1.17285017E+00  7.60911673E+00
  47   47   47     Br   35  --   2.52823572E+02  3.41276278E+01 -2.61058913E-01  7.61000602E+00
  48   48   48     Br   35  --   2.37296354E+02  3.47039090E+01 -1.51303567E+00  7.67305411E+00
  49   49   49     La   57  --   1.43178525E+02  5.32410373E+01 -3.56728969E+00  8.98056522E+00
  50   50   50     La   57  --   1.43837942E+02  5.28848152E+01 -2.77311140E+00  8.98076164E+00
  51   51   51     La   57  --   1.44657936E+02  5.47167303E+01 -2.68817566E+00  8.97573137E+00
  52   52   52     La   57  --   1.45442793E+02  5.34504411E+01  5.40516510E-01  8.96772959E+00
  53   53   53     Ce   58  --   1.38651474E+02  5.43112438E+01 -7.85802383E-01  9.96266686E+00
  54   54   54     Ce   58  --   1.39154073E+02  5.46164151E+01 -3.66336304E+00  9.95190747E+00
  55   55   55     Pb   82  --   1.61197573E+02  7.36446912E+01  1.49816942E+00  1.47605882E+01
  56   56   56     Pb   82  --   1.68230656E+02  8.17561001E+01  7.62767555E+00  1.47755461E+01
  57   57   57     Pb   82  --   1.64647109E+02  7.50855420E+01  2.24918208E+00  1.47638171E+01
  58   58   58     Pb   82  --   1.63956848E+02  8.23436847E+01 -7.54433101E+00  1.47606930E+01
  59   59   59     Pb   82  --   1.63115180E+02  7.43126896E+01  1.11896699E-01  1.47532799E+01
  60   60   60     Pb   82  --   1.63326149E+02  7.43033647E+01 -4.84389585E-01  1.47529557E+01
------------------------------------------------------------------------------------------------
  Sum                            1.23146990E+04  2.45249610E+03 -2.91645041E-11  5.29999992E+02
```

critic2 took 14.9 s, reading the grids included, with 16 threads (AMD EPYC).

Then they were found with those settings in the hybrid HSE06, with no U.

```
       N       E                     dE             d eps       ncg     rms          rms(c)
DAV:   1    -0.252975813389E+03   -0.25298E+03   -0.20198E+01  2310   0.410E+01    0.436E+00
DAV:   2    -0.253152732740E+03   -0.17692E+00   -0.34284E+00  2790   0.793E+00    0.397E+00
DAV:   3    -0.253029455114E+03    0.12328E+00   -0.41382E-01  2610   0.303E+00    0.302E+00
DAV:   4    -0.253002294067E+03    0.27161E-01   -0.23574E-01  2580   0.199E+00    0.228E+00
DAV:   5    -0.253014706172E+03   -0.12412E-01   -0.19203E-01  2220   0.111E+00    0.183E+00
DAV:   6    -0.253040622457E+03   -0.25916E-01   -0.18150E-01  2250   0.825E-01    0.160E+00
DAV:   7    -0.253070954952E+03   -0.30332E-01   -0.17950E-01  1830   0.631E-01    0.148E+00
DAV:   8    -0.253102382065E+03   -0.31427E-01   -0.18385E-01  1860   0.590E-01    0.145E+00
DAV:   9    -0.253131855883E+03   -0.29474E-01   -0.17450E-01  2010   0.579E-01    0.145E+00
DAV:  10    -0.253157303438E+03   -0.25448E-01   -0.15886E-01  1710   0.542E-01    0.144E+00
DAV:  11    -0.253177641268E+03   -0.20338E-01   -0.13891E-01  2190   0.555E-01    0.143E+00
DAV:  12    -0.253191968457E+03   -0.14327E-01   -0.11131E-01  1740   0.504E-01    0.140E+00
DAV:  13    -0.253200614428E+03   -0.86460E-02   -0.91907E-02  2070   0.483E-01    0.135E+00
DAV:  14    -0.253203952702E+03   -0.33383E-02   -0.66801E-02  1680   0.426E-01    0.125E+00
DAV:  15    -0.253203262020E+03    0.69068E-03   -0.51868E-02  1890   0.377E-01    0.114E+00
DAV:  16    -0.253199935963E+03    0.33261E-02   -0.35734E-02  1680   0.347E-01    0.102E+00
DAV:  17    -0.253195337881E+03    0.45981E-02   -0.19810E-02  1860   0.313E-01    0.920E-01
DAV:  18    -0.253190597661E+03    0.47402E-02   -0.95717E-03  1770   0.265E-01    0.807E-01
DAV:  19    -0.253186295480E+03    0.43022E-02   -0.75025E-03  1650   0.237E-01    0.714E-01
DAV:  20    -0.253182767926E+03    0.35276E-02   -0.53575E-03  1530   0.196E-01    0.582E-01
DAV:  21    -0.253180287384E+03    0.24805E-02   -0.32045E-03  1350   0.188E-01    0.470E-01
DAV:  22    -0.253178884449E+03    0.14029E-02   -0.22717E-03  1350   0.184E-01    0.378E-01
DAV:  23    -0.253178451766E+03    0.43268E-03   -0.21710E-03  1170   0.183E-01
   1 F= -.25317845E+03 E0= -.25317845E+03  d E =-.209374E-52  mag=     0.0000
```

```
* Integrated atomic properties
# Integrable properties 1 to 4
# Id   cp   ncp   Name  Z   mult     Volume            Pop             Lap          electrons
  1    1    1      Zn   30  --   9.37493612E+01  3.04764920E+01 -5.12139566E-01  1.09663099E+01
  2    2    2      Zn   30  --   9.29651003E+01  4.01984756E+01  2.93088448E+01  1.09553415E+01
  3    3    3      Zn   30  --   9.16180560E+01  2.92439804E+01  1.57854364E+00  1.09682174E+01
  4    4    4      Zn   30  --   8.73511504E+01  3.68664056E+01 -1.20369312E+01  1.09379155E+01
  5    5    5      Zn   30  --   9.25966536E+01  2.82539762E+01 -8.75903542E-01  1.09692489E+01
  6    6    6      Zn   30  --   9.33595438E+01  3.73738578E+01  1.44451129E+01  1.09655028E+01
  7    7    7      Br   35  --   2.40408727E+02  3.44676377E+01  3.02994659E+00  7.64644298E+00
  8    8    8      Br   35  --   2.38553219E+02  3.77928195E+01 -4.87966143E+00  7.57980845E+00
  9    9    9      Br   35  --   2.50259170E+02  3.39806007E+01 -6.87401831E-01  7.52217283E+00
  10   10   10     Br   35  --   2.36102748E+02  3.41402402E+01 -9.61571384E-01  7.63047307E+00
  11   11   11     Br   35  --   2.31776666E+02  3.41597962E+01  1.61791159E+00  7.55098189E+00
  12   12   12     Br   35  --   2.38426920E+02  3.43517108E+01 -2.92212401E+01  7.57654847E+00
  13   13   13     Br   35  --   2.40781446E+02  3.55714658E+01 -7.63495445E-02  7.65367996E+00
  14   14   14     Br   35  --   2.30190298E+02  3.42870180E+01  8.21920722E-01  7.52870164E+00
  15   15   15     Br   35  --   2.18661261E+02  3.41813764E+01 -4.05884870E-01  7.65869564E+00
  16   16   16     Br   35  --   2.10178918E+02  3.43044280E+01  7.02410028E-02  7.70204483E+00
  17   17   17     Br   35  --   2.40167427E+02  3.54598545E+01  3.62693668E+00  7.58997106E+00
  18   18   18     Br   35  --   2.30400992E+02  3.43776022E+01 -1.42798154E+00  7.61906594E+00
  19   19   19     Br   35  --   2.29072077E+02  4.03903586E+01  6.93180158E-01  7.61509816E+00
  20   20   20     Br   35  --   2.33625535E+02  3.56633486E+01  1.36579057E+00  7.67839354E+00
  21   21   21     Br   35  --   2.42958340E+02  3.51771208E+01 -1.98239819E+00  7.64972281E+00
  22   22   22     Br   35  --   2.35399680E+02  3.88237969E+01 -1.43080661E+01  7.57389485E+00
  23   23   23     Br   35  --   2.33090291E+02  3.49065695E+01 -1.00626030E+00  7.52646226E+00
  24   24   24     Br   35  --   2.40523600E+02  3.42243456E+01  1.20975066E+00  7.68105379E+00
  25   25   25     Br   35  --   2.50366940E+02  3.39758229E+01  2.49771617E+00  7.56011421E+00
  26   26   26     Br   35  --   2.43831328E+02  3.44054227E+01  5.41728647E-01  7.66646486E+00
  27   27   27     Br   35  --   2.38188334E+02  3.42293709E+01 -1.49671207E+00  7.68942046E+00
  28   28   28     Br   35  --   2.38482416E+02  3.49102061E+01  4.60165908E+00  7.57981490E+00
  29   29   29     Br   35  --   2.18093012E+02  3.43652749E+01 -2.62611583E-01  7.65759040E+00
  30   30   30     Br   35  --   2.18023520E+02  3.45641143E+01 -3.23132039E-01  7.71064930E+00
  31   31   31     Br   35  --   2.29327319E+02  3.49254133E+01  5.17206251E-01  7.53499511E+00
  32   32   32     Br   35  --   2.33446068E+02  3.50069652E+01 -5.14176611E-01  7.57548990E+00
  33   33   33     Br   35  --   2.45373251E+02  3.41131600E+01 -5.65980968E-03  7.67627763E+00
  34   34   34     Br   35  --   2.38755447E+02  3.41031118E+01 -8.61570285E-01  7.66509653E+00
  35   35   35     Br   35  --   2.41812012E+02  3.49166744E+01 -7.20318138E-01  7.70135003E+00
  36   36   36     Br   35  --   2.43175427E+02  3.41258464E+01  2.06284556E+00  7.67262296E+00
  37   37   37     Br   35  --   2.54118905E+02  3.41043625E+01  2.90407976E-01  7.57347852E+00
  38   38   38     Br   35  --   2.42715890E+02  3.41331969E+01  1.97042492E+00  7.66176463E+00
  39   39   39     Br   35  --   2.34543132E+02  3.43830152E+01  1.21502631E+00  7.51872061E+00
  40   40   40     Br   35  --   2.25809617E+02  3.45541553E+01  1.02049267E+01  7.63290820E+00
  41   41   41     Br   35  --   2.43133583E+02  3.44841459E+01  2.18185842E+00  7.70702050E+00
  42   42   42     Br   35  --   2.53225450E+02  3.64509641E+01 -1.05469372E+00  7.57572237E+00
  43   43   43     Br   35  --   2.07996991E+02  3.54409168E+01  3.22412681E-01  7.72038169E+00
  44   44   44     Br   35  --   2.18749939E+02  3.42389949E+01 -8.91129644E-01  7.63147287E+00
  45   45   45     Br   35  --   2.53458374E+02  3.41291096E+01  1.39817893E+00  7.56192730E+00
  46   46   46     Br   35  --   2.56730668E+02  3.50722321E+01  1.37533329E+00  7.61750736E+00
  47   47   47     Br   35  --   2.53452490E+02  3.41421599E+01  4.97347689E-02  7.62357736E+00
  48   48   48     Br   35  --   2.37696371E+02  3.47163409E+01 -1.25570231E+00  7.68484102E+00
  49   49   49     La   57  --   1.42297585E+02  5.32060107E+01 -3.21138586E+00  8.94641466E+00
  50   50   50     La   57  --   1.42939534E+02  5.28493403E+01 -2.19874305E+00  8.94639488E+00
  51   51   51     La   57  --   1.43742198E+02  5.46810442E+01 -2.01771442E+00  8.94072846E+00
  52   52   52     La   57  --   1.44498780E+02  5.34142252E+01  3.60824833E-01  8.93206979E+00
  53   53   53     Ce   58  --   1.38227247E+02  5.43220267E+01 -1.13649360E+00  9.95970739E+00
  54   54   54     Ce   58  --   1.38847031E+02  5.46132580E+01 -3.33875437E+00  9.96272375E+00
  55   55   55     Pb   82  --   1.59053845E+02  7.36117509E+01  9.70795380E-01  1.47274105E+01
  56   56   56     Pb   82  --   1.66035244E+02  8.17226356E+01  6.59180442E+00  1.47427838E+01
  57   57   57     Pb   82  --   1.62502415E+02  7.50525063E+01  1.59259234E+00  1.47311708E+01
  58   58   58     Pb   82  --   1.61832894E+02  8.23109972E+01 -6.91204410E+00  1.47281297E+01
  59   59   59     Pb   82  --   1.60890698E+02  7.42790734E+01 -5.59040761E-01  1.47190923E+01
  60   60   60     Pb   82  --   1.61107886E+02  7.42693371E+01 -1.37198392E+00  1.47184096E+01
------------------------------------------------------------------------------------------------
  Sum                            1.23146990E+04  2.45249646E+03  9.68114477E-12  5.29999992E+02
```

The error bar is the root of the sum of the squares of the two changes in each element's mean. It covers the settings and the choice between these two functionals, and not the choice of how to divide space.

| Element | First run (e) | Lighter settings (e) | HSE06 (e) | ± |
| --- | --- | --- | --- | --- |
| La | +2.023 | +2.024 | +2.059 | 0.035 |
| Ce | +2.045 | +2.043 | +2.039 | 0.005 |
| Zn | +1.026 | +1.026 | +1.040 | 0.014 |
| Pb | +1.235 | +1.239 | +1.272 | 0.034 |
| Br | -0.613 | -0.614 | -0.623 | 0.010 |

Hirshfeld's rule divides space otherwise. It shares the density at each point among the atoms in proportion to their free, neutral densities, and usually gives smaller charges. Here it was applied to the smooth valence density of the first run.

```
* Integrated atomic properties
# Integrable properties 1 to 4
# Id   cp   ncp   Name  Z   mult     Volume            Pop             Lap          electrons
  1    1    1      Zn   30  --   1.48926711E+02  2.93775755E+01  6.13411446E-01  1.16698777E+01
  2    2    2      Zn   30  --   1.50013330E+02  2.86017433E+01  6.75789711E-01  1.16714691E+01
  3    3    3      Zn   30  --   1.45836220E+02  2.88012900E+01  6.60704602E-01  1.16845498E+01
  4    4    4      Zn   30  --   1.38948944E+02  2.88828853E+01  7.21508878E-01  1.16632195E+01
  5    5    5      Zn   30  --   1.48542202E+02  2.97904573E+01  6.04120305E-01  1.16756265E+01
  6    6    6      Zn   30  --   1.50531364E+02  2.88018156E+01  6.53025615E-01  1.16836280E+01
  7    7    7      Br   35  --   1.96323074E+02  3.41936142E+01 -9.77985769E-01  7.17903459E+00
  8    8    8      Br   35  --   2.04323215E+02  3.38194183E+01 -5.74063098E-01  7.19176837E+00
  9    9    9      Br   35  --   2.18052426E+02  3.43696476E+01 -4.79661380E-01  7.15132361E+00
  10   10   10     Br   35  --   1.93087585E+02  3.37624911E+01 -9.12223626E-01  7.16948008E+00
  11   11   11     Br   35  --   1.96998586E+02  3.39296956E+01 -5.69306123E-01  7.12298972E+00
  12   12   12     Br   35  --   2.03323801E+02  3.62366166E+01 -6.18698608E-01  7.17358579E+00
  13   13   13     Br   35  --   1.96216476E+02  3.42194386E+01 -9.87760758E-01  7.18101118E+00
  14   14   14     Br   35  --   1.97799189E+02  3.39256582E+01 -5.25417149E-01  7.10922972E+00
  15   15   15     Br   35  --   1.79696393E+02  3.62087037E+01 -1.03823526E+00  7.16085847E+00
  16   16   16     Br   35  --   1.67532649E+02  3.47229050E+01 -1.33889178E+00  7.10300695E+00
  17   17   17     Br   35  --   2.03613528E+02  3.44967767E+01 -6.99208219E-01  7.15817571E+00
  18   18   18     Br   35  --   1.91771592E+02  3.88940279E+01 -8.63187473E-01  7.14840177E+00
  19   19   19     Br   35  --   1.91867138E+02  3.69483000E+01 -8.28081829E-01  7.15236798E+00
  20   20   20     Br   35  --   1.87566754E+02  3.45659961E+01 -1.12664669E+00  7.15801662E+00
  21   21   21     Br   35  --   1.99429607E+02  3.40412986E+01 -9.07838158E-01  7.19047285E+00
  22   22   22     Br   35  --   2.00740967E+02  3.37392180E+01 -6.11957289E-01  7.16815726E+00
  23   23   23     Br   35  --   2.00444159E+02  3.59392700E+01 -5.01903245E-01  7.11326599E+00
  24   24   24     Br   35  --   1.95347209E+02  3.53264557E+01 -1.11137485E+00  7.16792419E+00
  25   25   25     Br   35  --   2.16594619E+02  3.39193032E+01 -6.33452640E-01  7.14587831E+00
  26   26   26     Br   35  --   2.02977223E+02  3.44781468E+01 -1.05564439E+00  7.17451437E+00
  27   27   27     Br   35  --   1.90582793E+02  3.37851059E+01 -1.17965970E+00  7.16314687E+00
  28   28   28     Br   35  --   2.03562556E+02  3.88003817E+01 -7.23534049E-01  7.14756088E+00
  29   29   29     Br   35  --   1.80237062E+02  3.39351352E+01 -1.02862726E+00  7.15909683E+00
  30   30   30     Br   35  --   1.74603341E+02  3.39989684E+01 -1.32837492E+00  7.11273568E+00
  31   31   31     Br   35  --   1.96048953E+02  3.42830355E+01 -5.27325796E-01  7.11418315E+00
  32   32   32     Br   35  --   1.99354315E+02  3.81697564E+01 -6.04621319E-01  7.17217970E+00
  33   33   33     Br   35  --   2.02818062E+02  3.41048307E+01 -1.05251989E+00  7.18752337E+00
  34   34   34     Br   35  --   1.93804756E+02  3.42034387E+01 -1.00461085E+00  7.19078629E+00
  35   35   35     Br   35  --   1.94564262E+02  3.41612476E+01 -1.13158244E+00  7.17989887E+00
  36   36   36     Br   35  --   2.02887306E+02  3.46894953E+01 -1.05451469E+00  7.18399749E+00
  37   37   37     Br   35  --   2.16848386E+02  3.57203357E+01 -6.66588407E-01  7.15450242E+00
  38   38   38     Br   35  --   1.98907120E+02  3.77345303E+01 -9.86740993E-01  7.19931405E+00
  39   39   39     Br   35  --   2.05333750E+02  3.44420176E+01 -5.21838391E-01  7.09815212E+00
  40   40   40     Br   35  --   1.84579051E+02  3.39895654E+01 -9.83461329E-01  7.11343097E+00
  41   41   41     Br   35  --   1.94399259E+02  3.47493114E+01 -1.14568458E+00  7.17628639E+00
  42   42   42     Br   35  --   2.15806767E+02  3.42103056E+01 -6.43118420E-01  7.15635315E+00
  43   43   43     Br   35  --   1.64170590E+02  3.40304230E+01 -1.48842282E+00  7.07275604E+00
  44   44   44     Br   35  --   1.83135033E+02  3.40972084E+01 -8.61754176E-01  7.18297380E+00
  45   45   45     Br   35  --   2.19231395E+02  3.40154543E+01 -6.46257110E-01  7.14281705E+00
  46   46   46     Br   35  --   2.17849769E+02  3.64926732E+01 -8.47142096E-01  7.19409956E+00
  47   47   47     Br   35  --   2.15607610E+02  3.61524119E+01 -8.46401468E-01  7.19468990E+00
  48   48   48     Br   35  --   1.91109355E+02  3.45459479E+01 -1.18260291E+00  7.15139856E+00
  49   49   49     La   57  --   2.82652968E+02  5.50483299E+01  3.82230996E+00  1.06595408E+01
  50   50   50     La   57  --   2.85931274E+02  1.10774273E+02  3.87539831E+00  1.06669457E+01
  51   51   51     La   57  --   2.87286405E+02  5.50061487E+01  3.89809348E+00  1.06696877E+01
  52   52   52     La   57  --   2.92644646E+02  5.49088760E+01  3.85456179E+00  1.06545750E+01
  53   53   53     Ce   58  --   2.77987215E+02  5.57744131E+01  3.76751845E+00  1.16295955E+01
  54   54   54     Ce   58  --   2.82352661E+02  5.61532559E+01  3.77356134E+00  1.16367204E+01
  55   55   55     Pb   82  --   2.33208531E+02  8.22604294E+01  1.66500244E+00  1.55818713E+01
  56   56   56     Pb   82  --   2.45577449E+02  9.00401752E+01  1.60790328E+00  1.55756778E+01
  57   57   57     Pb   82  --   2.40093479E+02  8.27469298E+01  1.61872351E+00  1.55717546E+01
  58   58   58     Pb   82  --   2.38344235E+02  7.95664018E+01  1.64798685E+00  1.55777119E+01
  59   59   59     Pb   82  --   2.38026492E+02  7.75734066E+01  1.65768499E+00  1.55747894E+01
  60   60   60     Pb   82  --   2.38647218E+02  7.66194728E+01  1.69961699E+00  1.55854126E+01
------------------------------------------------------------------------------------------------
  Sum                            1.23146990E+04  2.51877644E+03 -8.47580450E-10  5.30000000E+02
```

critic2 took 28.9 s, reading the grids included, with 16 threads (AMD EPYC).

| Element | Valence | Mean N | Hirshfeld charge (e) | Bader charge (e) |
| --- | --- | --- | --- | --- |
| La | 11 | 10.663 | +0.337 | +2.023 |
| Ce | 12 | 11.633 | +0.367 | +2.045 |
| Zn | 12 | 11.675 | +0.325 | +1.026 |
| Pb | 16 | 15.578 | +0.422 | +1.235 |
| Br | 7 | 7.156 | -0.156 | -0.613 |

The nominal charges are oxidation states that were assumed with the composition, and not calculated, so they need not be this structure's. Against them the mean Bader charges are La +2.02 for +3 (67%), Ce +2.04 for +3 (68%), Zn +1.03 for +2 (51%), Pb +1.23 for +2 (62%) and Br -0.61 for -1 (61%).

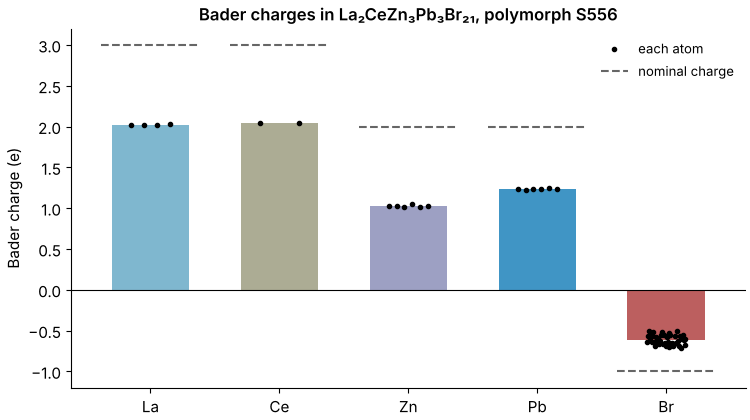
The Bader charge of each atom (dots) and each element's mean (bars), with the assumed nominal charges (dashed).

Neighbours are pairs with no third atom in the sphere that they span, and within 1.2 times either atom's nearest distance, with each distance scaled by the two covalent radii. A contact with under a fifth of the density of the densest one between the same elements is left out, as is one whose line dips twice. Along each pair's straight line the density of all electrons was interpolated, and its least value found. That lies close to the bond critical point of an unbent bond. It is low where closed shells touch, and higher where electrons are shared. Its place divides the distance into two radii.

| Pair | Distance (Å) | In the cell | Least density (e/Å³) | First radius (Å) | Second radius (Å) |
| --- | --- | --- | --- | --- | --- |
| Zn6–Br36 | 2.348 | 1 | 0.501 | 1.03 | 1.31 |
| Zn2–Br31 | 2.365 | 1 | 0.483 | 1.04 | 1.32 |
| Zn1–Br19 | 2.367 | 1 | 0.487 | 1.04 | 1.33 |
| Zn5–Br39 | 2.375 | 1 | 0.479 | 1.04 | 1.33 |
| Zn1–Br11 | 2.378 | 1 | 0.470 | 1.05 | 1.33 |
| Zn3–Br22 | 2.379 | 1 | 0.471 | 1.05 | 1.33 |
| Zn5–Br3 | 2.379 | 1 | 0.470 | 1.05 | 1.33 |
| Zn3–Br26 | 2.389 | 1 | 0.460 | 1.05 | 1.34 |
| Zn4–Br2 | 2.400 | 1 | 0.451 | 1.06 | 1.34 |
| Zn6–Br16 | 2.413 | 1 | 0.438 | 1.06 | 1.35 |
| Zn3–Br25 | 2.417 | 1 | 0.432 | 1.06 | 1.35 |
| Zn2–Br6 | 2.424 | 1 | 0.429 | 1.07 | 1.36 |
| Zn2–Br8 | 2.434 | 1 | 0.420 | 1.07 | 1.36 |
| Zn6–Br17 | 2.440 | 1 | 0.417 | 1.07 | 1.37 |
| Zn5–Br13 | 2.446 | 1 | 0.405 | 1.08 | 1.37 |
| Zn4–Br17 | 2.457 | 1 | 0.400 | 1.08 | 1.38 |
| Zn4–Br34 | 2.461 | 1 | 0.397 | 1.08 | 1.38 |
| Zn1–Br12 | 2.467 | 1 | 0.388 | 1.09 | 1.38 |
| Zn6–Br25 | 2.470 | 1 | 0.386 | 1.09 | 1.38 |
| Zn4–Br33 | 2.481 | 1 | 0.387 | 1.09 | 1.39 |
| Zn5–Br5 | 2.482 | 1 | 0.375 | 1.09 | 1.39 |
| Zn2–Br5 | 2.485 | 1 | 0.374 | 1.09 | 1.39 |
| Zn1–Br8 | 2.490 | 1 | 0.372 | 1.10 | 1.39 |
| Zn3–Br33 | 2.499 | 1 | 0.372 | 1.10 | 1.40 |
| Ce1–Br28 | 2.931 | 1 | 0.265 | 1.44 | 1.49 |
| Ce2–Br29 | 2.938 | 1 | 0.268 | 1.44 | 1.50 |
| Ce1–Br21 | 2.940 | 1 | 0.258 | 1.44 | 1.50 |
| Ce1–Br27 | 2.942 | 1 | 0.267 | 1.44 | 1.50 |
| Ce2–Br30 | 2.946 | 1 | 0.267 | 1.44 | 1.50 |
| Ce2–Br40 | 2.952 | 1 | 0.264 | 1.45 | 1.51 |
| Ce2–Br32 | 2.954 | 1 | 0.254 | 1.45 | 1.51 |
| Ce1–Br20 | 2.959 | 1 | 0.260 | 1.45 | 1.51 |
| Ce2–Br31 | 3.003 | 1 | 0.232 | 1.47 | 1.53 |
| Ce1–Br22 | 3.005 | 1 | 0.231 | 1.47 | 1.53 |
| Ce1–Br10 | 3.154 | 1 | 0.169 | 1.51 | 1.64 |
| Ce2–Br37 | 3.155 | 1 | 0.166 | 1.51 | 1.64 |
| Ce1–Br37 | 3.156 | 1 | 0.161 | 1.51 | 1.64 |
| Ce2–Br10 | 3.178 | 1 | 0.157 | 1.53 | 1.65 |
| Ce1–Br4 | 3.570 | 1 | 0.072 | 1.71 | 1.86 |
| La1–Br14 | 2.884 | 1 | 0.308 | 1.41 | 1.47 |
| La2–Br1 | 2.930 | 1 | 0.278 | 1.44 | 1.49 |
| La3–Br7 | 2.949 | 1 | 0.266 | 1.45 | 1.50 |
| La4–Br41 | 2.963 | 1 | 0.271 | 1.45 | 1.51 |
| La2–Br18 | 2.966 | 1 | 0.261 | 1.45 | 1.51 |
| La4–Br35 | 2.966 | 1 | 0.266 | 1.45 | 1.51 |
| La1–Br21 | 2.974 | 1 | 0.250 | 1.46 | 1.52 |
| La3–Br20 | 2.979 | 1 | 0.260 | 1.46 | 1.52 |
| La2–Br30 | 2.985 | 1 | 0.258 | 1.46 | 1.52 |
| La4–Br42 | 2.987 | 1 | 0.244 | 1.46 | 1.52 |
| La1–Br27 | 3.003 | 1 | 0.248 | 1.47 | 1.53 |
| La3–Br42 | 3.032 | 1 | 0.223 | 1.49 | 1.55 |
| La3–Br39 | 3.054 | 1 | 0.229 | 1.50 | 1.56 |
| La2–Br19 | 3.064 | 1 | 0.223 | 1.50 | 1.56 |
| La3–Br13 | 3.078 | 1 | 0.212 | 1.51 | 1.57 |
| La4–Br9 | 3.079 | 1 | 0.205 | 1.51 | 1.57 |
| La1–Br11 | 3.085 | 1 | 0.204 | 1.51 | 1.57 |
| La4–Br36 | 3.089 | 1 | 0.202 | 1.51 | 1.58 |
| La3–Br23 | 3.097 | 1 | 0.203 | 1.52 | 1.58 |
| La2–Br12 | 3.098 | 1 | 0.202 | 1.52 | 1.58 |
| La1–Br34 | 3.108 | 1 | 0.194 | 1.52 | 1.59 |
| La4–Br24 | 3.123 | 1 | 0.191 | 1.53 | 1.59 |
| La1–Br37 | 3.132 | 1 | 0.185 | 1.53 | 1.60 |
| La1–Br24 | 3.140 | 1 | 0.181 | 1.54 | 1.60 |
| La2–Br37 | 3.157 | 1 | 0.167 | 1.55 | 1.61 |
| La3–Br10 | 3.158 | 1 | 0.169 | 1.55 | 1.61 |
| La2–Br24 | 3.189 | 1 | 0.166 | 1.56 | 1.63 |
| La4–Br34 | 3.268 | 1 | 0.134 | 1.60 | 1.67 |
| La1–Br29 | 3.317 | 1 | 0.130 | 1.59 | 1.72 |
| La2–Br35 | 3.328 | 1 | 0.128 | 1.60 | 1.73 |
| La4–Br18 | 3.339 | 1 | 0.124 | 1.60 | 1.74 |
| La3–Br15 | 3.439 | 1 | 0.100 | 1.65 | 1.79 |
| Pb2–Br3 | 2.871 | 1 | 0.281 | 1.38 | 1.49 |
| Pb3–Br40 | 2.884 | 1 | 0.278 | 1.38 | 1.50 |
| Pb2–Br4 | 2.886 | 1 | 0.269 | 1.39 | 1.50 |
| Pb4–Br41 | 2.905 | 1 | 0.267 | 1.39 | 1.51 |
| Pb5–Br15 | 2.911 | 1 | 0.260 | 1.40 | 1.51 |
| Pb1–Br7 | 2.922 | 1 | 0.249 | 1.40 | 1.52 |
| Pb4–Br28 | 2.934 | 1 | 0.242 | 1.41 | 1.53 |
| Pb2–Br1 | 2.938 | 1 | 0.243 | 1.41 | 1.53 |
| Pb3–Br4 | 2.956 | 1 | 0.235 | 1.42 | 1.54 |
| Pb6–Br32 | 2.985 | 1 | 0.222 | 1.43 | 1.55 |
| Pb4–Br9 | 2.989 | 1 | 0.224 | 1.43 | 1.55 |
| Pb1–Br38 | 3.007 | 1 | 0.218 | 1.44 | 1.56 |
| Pb1–Br6 | 3.030 | 1 | 0.209 | 1.45 | 1.58 |
| Pb6–Br15 | 3.054 | 1 | 0.197 | 1.50 | 1.56 |
| Pb1–Br14 | 3.066 | 1 | 0.189 | 1.50 | 1.56 |
| Pb5–Br23 | 3.071 | 1 | 0.192 | 1.47 | 1.60 |
| Pb6–Br26 | 3.075 | 1 | 0.192 | 1.48 | 1.60 |
| Pb5–Br18 | 3.102 | 1 | 0.177 | 1.52 | 1.58 |
| Pb2–Br12 | 3.103 | 1 | 0.176 | 1.52 | 1.58 |
| Pb3–Br16 | 3.112 | 1 | 0.175 | 1.52 | 1.59 |
| Pb5–Br16 | 3.114 | 1 | 0.178 | 1.49 | 1.62 |
| Pb3–Br5 | 3.116 | 1 | 0.167 | 1.50 | 1.62 |
| Pb3–Br10 | 3.117 | 1 | 0.172 | 1.50 | 1.62 |
| Pb6–Br38 | 3.125 | 1 | 0.174 | 1.50 | 1.62 |
| Pb6–Br2 | 3.136 | 1 | 0.174 | 1.51 | 1.63 |
| Pb5–Br38 | 3.166 | 1 | 0.159 | 1.55 | 1.61 |
| Pb4–Br38 | 3.205 | 1 | 0.147 | 1.57 | 1.63 |
| Pb1–Br13 | 3.213 | 1 | 0.142 | 1.57 | 1.64 |
| Pb6–Br9 | 3.221 | 1 | 0.139 | 1.58 | 1.64 |
| Pb3–Br23 | 3.224 | 1 | 0.142 | 1.58 | 1.64 |
| Pb1–Br23 | 3.227 | 1 | 0.141 | 1.58 | 1.65 |
| Pb6–Br33 | 3.227 | 1 | 0.143 | 1.55 | 1.68 |
| Pb4–Br25 | 3.234 | 1 | 0.131 | 1.58 | 1.65 |
| Pb4–Br6 | 3.261 | 1 | 0.130 | 1.60 | 1.66 |
| Pb5–Br26 | 3.264 | 1 | 0.129 | 1.60 | 1.66 |
| Pb4–Br35 | 3.312 | 1 | 0.120 | 1.62 | 1.69 |
| Pb3–Br29 | 3.319 | 1 | 0.118 | 1.63 | 1.69 |
| Pb1–Br8 | 3.325 | 1 | 0.115 | 1.60 | 1.73 |
| Pb5–Br42 | 3.325 | 1 | 0.116 | 1.60 | 1.73 |
| Pb5–Br17 | 3.344 | 1 | 0.111 | 1.64 | 1.71 |
| Pb2–Br2 | 3.358 | 1 | 0.102 | 1.65 | 1.71 |
| Pb2–Br9 | 3.359 | 1 | 0.113 | 1.65 | 1.71 |
| Pb1–Br32 | 3.461 | 1 | 0.090 | 1.66 | 1.80 |

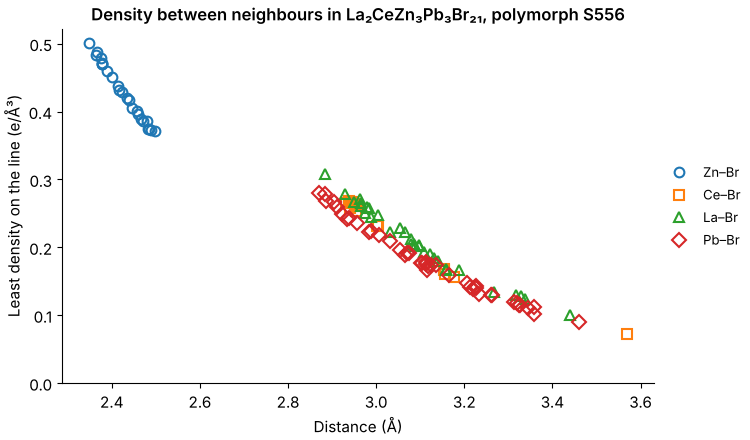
The least electron density on the straight line between each pair of neighbours, against their distance.

This is the density in e/Å³ along the densest contact of each pair of elements, against the share of the way from the first atom to the second.

| Share | Zn–Br, 2.35 Å | Ce–Br, 2.94 Å | La–Br, 2.88 Å | Pb–Br, 2.87 Å |
| --- | --- | --- | --- | --- |
| 0.15 | 28.4 | 17.3 | 19.5 | 21.2 |
| 0.20 | 10.2 | 4.61 | 5.15 | 8.77 |
| 0.25 | 3.65 | 2.3 | 2.41 | 3.46 |
| 0.30 | 1.49 | 1.33 | 1.43 | 1.46 |
| 0.35 | 0.769 | 0.744 | 0.831 | 0.7 |
| 0.40 | 0.542 | 0.429 | 0.497 | 0.405 |
| 0.45 | 0.501 | 0.293 | 0.342 | 0.297 |
| 0.50 | 0.552 | 0.27 | 0.308 | 0.285 |
| 0.55 | 0.678 | 0.324 | 0.358 | 0.34 |
| 0.60 | 0.872 | 0.446 | 0.482 | 0.461 |
| 0.65 | 1.14 | 0.656 | 0.698 | 0.672 |
| 0.70 | 1.56 | 0.972 | 1.02 | 0.993 |
| 0.75 | 2.58 | 1.45 | 1.51 | 1.49 |
| 0.80 | 6.96 | 2.62 | 2.8 | 2.83 |
| 0.85 | 27.6 | 9.6 | 10.5 | 10.8 |

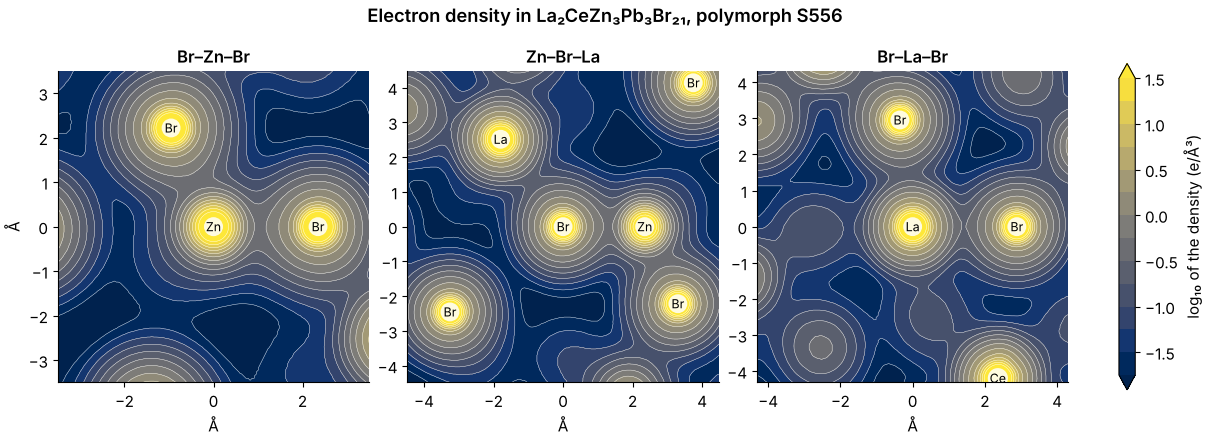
The density of all electrons in planes through Br–Zn–Br, Zn–Br–La and Br–La–Br, with contours a quarter of a decade apart. Atoms within 0.35 Å of a plane are labelled.

The electron localisation function, ELF, is near 1 where electrons pair, 0.5 in a uniform gas, and near 0 between closed shells. It was found from the smooth valence orbitals, as the mean of the two spins', on a grid of 64×80×96 points, so it is only qualitative near a nucleus, and means nothing inside the cores. These are its values along the same lines.

| Share | Zn–Br | Ce–Br | La–Br | Pb–Br |
| --- | --- | --- | --- | --- |
| 0.25 | 0.09 | 0.89 | 0.88 | 0.21 |
| 0.30 | 0.16 | 0.84 | 0.86 | 0.35 |
| 0.35 | 0.19 | 0.69 | 0.74 | 0.38 |
| 0.40 | 0.21 | 0.38 | 0.47 | 0.27 |
| 0.45 | 0.34 | 0.20 | 0.25 | 0.21 |
| 0.50 | 0.58 | 0.24 | 0.27 | 0.32 |
| 0.55 | 0.77 | 0.51 | 0.50 | 0.55 |
| 0.60 | 0.83 | 0.75 | 0.73 | 0.75 |
| 0.65 | 0.84 | 0.85 | 0.84 | 0.84 |
| 0.70 | 0.83 | 0.87 | 0.87 | 0.87 |
| 0.75 | 0.78 | 0.87 | 0.86 | 0.86 |

| Pair | Mean ELF where the density is least |
| --- | --- |
| Zn–Br | 0.27 |
| Ce–Br | 0.17 |
| La–Br | 0.18 |
| Pb–Br | 0.17 |

Its maxima above 0.6 that lie over 0.45 Å from every nucleus mark bonding pairs, lone pairs, or the closed outer shell of an anion or a cation. One this close to a heavy atom can lie inside its core. In a void with almost no density the function is unreliable. Those over 0.5 Å beyond the nearest atom's covalent radius aren't listed. This is the highest beside each site.

| Nearest site | ELF | Fractional position | Distance (Å) | Next nearest | Its distance (Å) |
| --- | --- | --- | --- | --- | --- |
| Br8 | 0.92 | 0.219 0.675 0.740 | 0.78 | Zn2 | 2.74 |
| Br17 | 0.92 | 0.969 0.362 0.198 | 0.82 | Zn6 | 2.83 |
| Br33 | 0.92 | 0.500 0.162 0.385 | 0.83 | Zn4 | 2.96 |
| Br3 | 0.91 | 0.594 0.612 0.938 | 0.84 | Zn5 | 2.72 |
| Br22 | 0.91 | 0.453 0.400 0.052 | 0.79 | Zn3 | 2.73 |
| Br11 | 0.91 | 0.797 0.475 0.948 | 0.86 | Zn1 | 2.74 |
| Br25 | 0.91 | 0.203 0.062 0.354 | 0.86 | Zn3 | 2.73 |
| Br16 | 0.91 | 0.031 0.188 0.500 | 0.83 | Zn6 | 2.83 |
| Br5 | 0.91 | 0.828 0.938 0.635 | 0.80 | Zn2 | 2.73 |
| Br39 | 0.91 | 0.453 0.762 0.667 | 0.86 | Zn5 | 2.78 |
| Br26 | 0.91 | 0.234 0.475 0.208 | 0.85 | Zn3 | 2.70 |
| Br36 | 0.91 | 0.812 0.950 0.458 | 0.83 | Zn6 | 2.68 |
| Br31 | 0.91 | 0.219 0.050 0.531 | 0.80 | Zn2 | 2.71 |
| Br19 | 0.91 | 0.141 0.525 0.073 | 0.83 | Zn1 | 2.78 |
| Br6 | 0.91 | 0.000 0.812 0.500 | 0.86 | Zn2 | 2.80 |
| La4 | 0.91 | 0.797 0.838 0.250 | 0.81 | Br18 | 2.54 |
| Br13 | 0.91 | 0.812 0.538 0.771 | 0.78 | Zn5 | 2.83 |
| Br34 | 0.91 | 0.688 0.150 0.135 | 0.83 | Zn4 | 2.81 |
| Br12 | 0.91 | 0.922 0.825 0.875 | 0.82 | Zn1 | 2.91 |
| Br2 | 0.91 | 0.562 0.512 0.135 | 0.85 | Zn4 | 2.73 |
| La1 | 0.91 | 0.953 0.188 0.917 | 0.74 | Br29 | 2.58 |
| La3 | 0.91 | 0.609 0.500 0.594 | 0.83 | Br15 | 2.61 |
| La2 | 0.91 | 0.078 0.838 0.073 | 0.82 | Br35 | 2.52 |
| Br40 | 0.91 | 0.562 0.012 0.604 | 0.85 | Br39 | 3.00 |
| Br30 | 0.91 | 0.281 0.825 0.802 | 0.82 | Br8 | 3.08 |
| Br20 | 0.91 | 0.438 0.525 0.854 | 0.83 | Br3 | 2.92 |
| Br41 | 0.91 | 0.469 0.988 0.385 | 0.80 | Br33 | 2.92 |
| Br27 | 0.91 | 0.125 0.325 0.052 | 0.82 | Br19 | 3.13 |
| Br15 | 0.90 | 0.641 0.338 0.490 | 0.84 | Pb5 | 3.15 |
| Br4 | 0.90 | 0.500 0.988 0.865 | 0.80 | Br37 | 3.11 |
| Br18 | 0.90 | 0.844 0.638 0.188 | 0.88 | Br2 | 3.08 |
| Br24 | 0.90 | 0.781 0.950 0.021 | 0.80 | Pb2 | 2.80 |
| Br7 | 0.90 | 0.391 0.675 0.510 | 0.83 | Br41 | 3.17 |
| Br32 | 0.90 | 0.172 0.312 0.531 | 0.84 | Br16 | 3.09 |
| Br42 | 0.90 | 0.859 0.700 0.458 | 0.83 | Br6 | 3.16 |
| Ce1 | 0.90 | 0.391 0.238 0.906 | 0.76 | Br10 | 2.56 |
| Br1 | 0.90 | 0.312 0.675 0.146 | 0.82 | Br26 | 3.03 |
| Br14 | 0.90 | 0.203 0.388 0.781 | 0.79 | Br20 | 3.09 |
| Ce2 | 0.90 | 0.234 0.175 0.708 | 0.82 | Br32 | 2.45 |
| Br28 | 0.90 | 0.531 0.025 0.125 | 0.83 | Pb4 | 3.14 |
| Br35 | 0.90 | 0.062 0.000 0.167 | 0.85 | Br27 | 3.17 |
| Br29 | 0.90 | 0.969 0.025 0.823 | 0.86 | Br12 | 3.04 |
| Br9 | 0.90 | 0.578 0.725 0.208 | 0.84 | Pb2 | 2.58 |
| Br37 | 0.90 | 0.234 0.075 0.875 | 0.88 | Ce2 | 2.28 |
| Br21 | 0.90 | 0.719 0.338 0.854 | 0.84 | Br13 | 3.04 |
| Br23 | 0.90 | 0.922 0.388 0.635 | 0.81 | Pb1 | 2.69 |
| Br10 | 0.89 | 0.484 0.350 0.698 | 0.87 | La3 | 2.38 |
| Br38 | 0.89 | 0.141 0.675 0.354 | 0.79 | Pb4 | 2.72 |

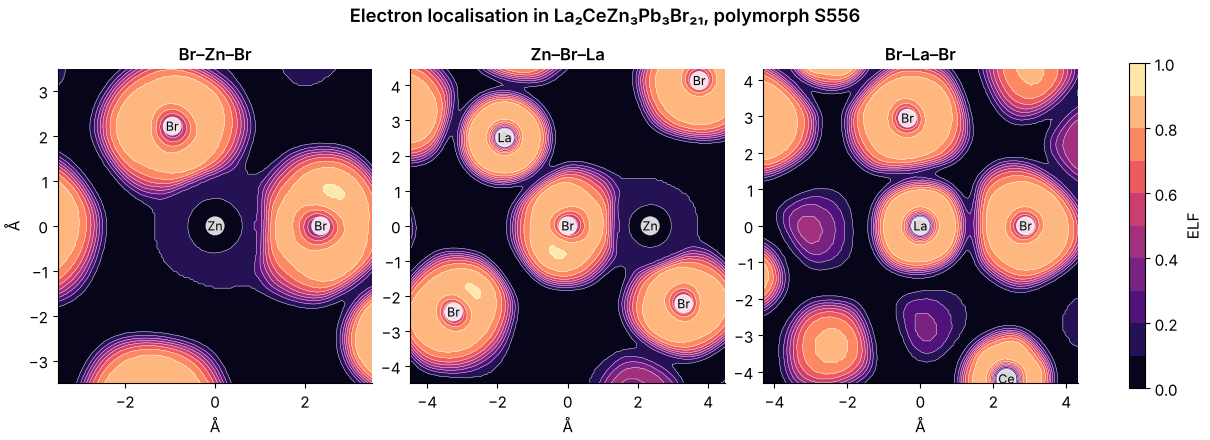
The electron localisation function of the valence electrons in planes through Br–Zn–Br, Zn–Br–La and Br–La–Br. Atoms within 0.35 Å of a plane are labelled, and values inside their cores mean nothing. Any specks or ragged edges where the density is low are numerical noise.

VASP averages an electron's electrostatic energy in the smooth density over a small sphere round each nucleus. Between atoms of one element, a lower energy tends to bind the core electrons more tightly. It isn't a core level, which also feels exchange and correlation, and the true shape of the atom's own shells inside its sphere. So calculated core levels can split by more or less. These are VASP's values in eV, with the atoms in order of atomic number.

```
 average (electrostatic) potential at core
       1 -71.7061       2 -71.8768       3 -71.8663       4 -72.0706       5 -71.6728
       6 -71.8898       7 -67.8403       8 -67.9032       9 -67.8181      10 -67.9077
      11 -68.5310      12 -67.9887      13 -67.8289      14 -68.3959      15 -68.1257
      16 -68.5154      17 -67.8760      18 -68.1534      19 -68.0066      20 -67.8662
      21 -67.8350      22 -68.0912      23 -68.5317      24 -67.8704      25 -67.7002
      26 -67.5453      27 -67.8223      28 -67.8876      29 -68.1674      30 -68.4062
      31 -68.5297      32 -67.9976      33 -67.5989      34 -67.7568      35 -67.7430
      36 -67.5027      37 -67.8400      38 -67.7589      39 -68.5187      40 -68.3985
      41 -67.7330      42 -67.8737      43 -68.6843      44 -68.0379      45 -67.6658
      46 -67.5780      47 -67.5335      48 -67.9978      49-136.7170      50-136.6492
      51-136.6809      52-136.7762      53 -91.1290      54 -91.0846      55 -59.5981
      56 -59.5648      57 -59.6279      58 -59.5482      59 -59.6748      60 -59.6085
```

| Site | Energy at the core (eV) | Below the element's mean (eV) | Madelung potential of the Bader charges (V) | Of the nominal charges (V) |
| --- | --- | --- | --- | --- |
| La1 | -136.717 | +0.01 | -12.51 | -18.45 |
| La2 | -136.649 | -0.06 | -12.62 | -18.85 |
| La3 | -136.681 | -0.02 | -13.03 | -19.74 |
| La4 | -136.776 | +0.07 | -13.00 | -19.59 |
| Ce1 | -91.129 | +0.02 | -13.24 | -19.61 |
| Ce2 | -91.085 | -0.02 | -13.27 | -19.86 |
| Zn1 | -71.706 | -0.14 | -9.20 | -16.81 |
| Zn2 | -71.877 | +0.03 | -9.46 | -17.32 |
| Zn3 | -71.866 | +0.02 | -9.09 | -16.87 |
| Zn4 | -72.071 | +0.22 | -8.88 | -16.10 |
| Zn5 | -71.673 | -0.17 | -9.48 | -17.65 |
| Zn6 | -71.890 | +0.04 | -9.07 | -16.79 |
| Pb1 | -59.598 | -0.01 | -9.10 | -14.66 |
| Pb2 | -59.565 | -0.04 | -9.26 | -15.10 |
| Pb3 | -59.628 | +0.02 | -9.06 | -14.62 |
| Pb4 | -59.548 | -0.06 | -9.44 | -15.33 |
| Pb5 | -59.675 | +0.07 | -8.97 | -14.52 |
| Pb6 | -59.608 | 0.00 | -9.07 | -14.71 |
| Br1 | -67.840 | -0.14 | +4.98 | +7.55 |
| Br2 | -67.903 | -0.08 | +4.29 | +8.03 |
| Br3 | -67.818 | -0.17 | +2.88 | +6.21 |
| Br4 | -67.908 | -0.08 | +5.26 | +8.52 |
| Br5 | -68.531 | +0.55 | +4.66 | +9.49 |
| Br6 | -67.989 | 0.00 | +4.20 | +7.84 |
| Br7 | -67.829 | -0.16 | +5.27 | +7.80 |
| Br8 | -68.396 | +0.41 | +4.27 | +9.00 |
| Br9 | -68.126 | +0.14 | +5.79 | +8.89 |
| Br10 | -68.515 | +0.53 | +7.70 | +11.07 |
| Br11 | -67.876 | -0.11 | +4.68 | +8.72 |
| Br12 | -68.153 | +0.17 | +5.89 | +10.31 |
| Br13 | -68.007 | +0.02 | +5.51 | +9.47 |
| Br14 | -67.866 | -0.12 | +6.47 | +9.77 |
| Br15 | -67.835 | -0.15 | +5.42 | +8.42 |
| Br16 | -68.091 | +0.11 | +4.49 | +8.41 |
| Br17 | -68.532 | +0.55 | +4.74 | +9.79 |
| Br18 | -67.870 | -0.11 | +6.16 | +9.13 |
| Br19 | -67.700 | -0.28 | +3.67 | +6.92 |
| Br20 | -67.545 | -0.44 | +5.16 | +7.43 |
| Br21 | -67.822 | -0.16 | +6.34 | +9.22 |
| Br22 | -67.888 | -0.10 | +4.44 | +8.07 |
| Br23 | -68.167 | +0.18 | +6.00 | +9.31 |
| Br24 | -68.406 | +0.42 | +7.73 | +11.43 |
| Br25 | -68.530 | +0.54 | +4.53 | +9.38 |
| Br26 | -67.998 | +0.01 | +4.17 | +7.77 |
| Br27 | -67.599 | -0.39 | +6.02 | +9.09 |
| Br28 | -67.757 | -0.23 | +5.81 | +8.85 |
| Br29 | -67.743 | -0.24 | +6.54 | +9.68 |
| Br30 | -67.503 | -0.48 | +5.67 | +8.28 |
| Br31 | -67.840 | -0.14 | +3.81 | +6.79 |
| Br32 | -67.759 | -0.23 | +5.31 | +7.84 |
| Br33 | -68.519 | +0.53 | +4.16 | +8.63 |
| Br34 | -68.398 | +0.41 | +6.44 | +10.68 |
| Br35 | -67.733 | -0.25 | +6.56 | +9.64 |
| Br36 | -67.874 | -0.11 | +4.14 | +7.51 |
| Br37 | -68.684 | +0.70 | +8.89 | +12.82 |
| Br38 | -68.038 | +0.05 | +4.90 | +7.90 |
| Br39 | -67.666 | -0.32 | +3.43 | +6.25 |
| Br40 | -67.578 | -0.41 | +3.99 | +6.02 |
| Br41 | -67.534 | -0.45 | +3.85 | +5.79 |
| Br42 | -67.998 | +0.01 | +6.25 | +8.91 |

The Madelung potentials are Ewald sums over point charges at the other nuclei. A higher one binds electrons more tightly, but it leaves out the atom's own charge and the shapes of its neighbours, so it need not follow small shifts. Their energy, E = ½ Σ qV, is -3.50 eV per atom with the Bader charges and -9.10 with the nominal ones.

## Thermal expansion and heat capacity of polymorph S556

The phonons here are calculated in the learned interatomic potential that was used for the structure search.

A harmonic crystal doesn't expand. A real one does because its frequencies change with strain, so that straining it can lower the phonons' free energy at the cost of some elastic energy. Two routes are taken. The first expands to first order about the static structure, which gives every direction. The second finds the least of the free energy over several volumes, which also gives the bulk modulus against temperature, but it keeps the static shape of the cell at each volume. Neither includes the change of frequency that the phonons' own amplitudes bring.

### Polymorph S556

The structure (P1, 60 atoms) was taken from DFT and relaxed again in the learned potential, since phonons need a structure at rest in the forces that are used. Its volume went from 30.414 to 29.925 Å³ per atom, a change of −1.6%, and the furthest that an atom moved within the cell was 0.075 Å. The conventional cell is then a = 10.310, b = 12.672 and c = 15.628 Å, with α = 66.5°, β = 73.7° and γ = 85.5°.

The force constants come from moving each of the 60 atoms of the primitive cell by ±0.02 Å along three axes, in a supercell of 300 atoms whose shortest repeat is 21.0 Å. On a mesh of 8×6×6 wave vectors, which avoids Γ, the frequencies reach 7.67 THz and average 3.10 THz. As interpolated, the lowest is imaginary, at 0.08i THz, and the 0.01% of the modes that are imaginary or under 0.1 THz are left out of every sum.

The softest interpolated modes were calculated again in supercells that hold their wave vectors, which are given in the conventional cell's reciprocal axes.

| q | Atoms in the supercell | Lowest mode as interpolated (THz) | Calculated directly (THz) |
| --- | --- | --- | --- |
| (0, 0, 1/4) | 240 | 0.14i | 0.21 |

The mesh's modes are spread as follows, per atom of the crystal. Each mode is divided among the elements by their shares of its kinetic energy.

| Frequency (THz) | All | Zn | Br | La | Ce | Pb |
| --- | --- | --- | --- | --- | --- | --- |
| 0.00 to 0.26 | 0.0032 | 0.0002 | 0.0018 | 0.0003 | 0.0002 | 0.0008 |
| 0.26 to 0.51 | 0.0160 | 0.0010 | 0.0082 | 0.0014 | 0.0008 | 0.0046 |
| 0.51 to 0.77 | 0.0748 | 0.0035 | 0.0332 | 0.0047 | 0.0038 | 0.0295 |
| 0.77 to 1.02 | 0.1301 | 0.0086 | 0.0627 | 0.0071 | 0.0047 | 0.0470 |
| 1.02 to 1.28 | 0.1969 | 0.0182 | 0.1089 | 0.0094 | 0.0055 | 0.0549 |
| 1.28 to 1.53 | 0.1854 | 0.0166 | 0.1177 | 0.0108 | 0.0045 | 0.0358 |
| 1.53 to 1.79 | 0.1975 | 0.0138 | 0.1406 | 0.0118 | 0.0056 | 0.0257 |
| 1.79 to 2.05 | 0.2031 | 0.0141 | 0.1491 | 0.0143 | 0.0069 | 0.0187 |
| 2.05 to 2.30 | 0.1726 | 0.0134 | 0.1346 | 0.0092 | 0.0050 | 0.0104 |
| 2.30 to 2.56 | 0.1804 | 0.0108 | 0.1439 | 0.0091 | 0.0050 | 0.0116 |
| 2.56 to 2.81 | 0.1581 | 0.0112 | 0.1225 | 0.0103 | 0.0034 | 0.0108 |
| 2.81 to 3.07 | 0.1659 | 0.0085 | 0.1328 | 0.0086 | 0.0048 | 0.0113 |
| 3.07 to 3.33 | 0.1473 | 0.0075 | 0.1192 | 0.0066 | 0.0032 | 0.0109 |
| 3.33 to 3.58 | 0.1160 | 0.0043 | 0.0977 | 0.0050 | 0.0028 | 0.0062 |
| 3.58 to 3.84 | 0.1186 | 0.0030 | 0.1024 | 0.0067 | 0.0025 | 0.0041 |
| 3.84 to 4.09 | 0.1081 | 0.0018 | 0.0855 | 0.0117 | 0.0052 | 0.0039 |
| 4.09 to 4.35 | 0.1104 | 0.0020 | 0.0827 | 0.0165 | 0.0051 | 0.0041 |
| 4.35 to 4.60 | 0.1001 | 0.0039 | 0.0745 | 0.0132 | 0.0055 | 0.0030 |
| 4.60 to 4.86 | 0.1079 | 0.0062 | 0.0806 | 0.0109 | 0.0080 | 0.0023 |
| 4.86 to 5.12 | 0.0965 | 0.0062 | 0.0690 | 0.0119 | 0.0080 | 0.0015 |
| 5.12 to 5.37 | 0.0841 | 0.0077 | 0.0589 | 0.0111 | 0.0053 | 0.0011 |
| 5.37 to 5.63 | 0.0485 | 0.0064 | 0.0330 | 0.0058 | 0.0027 | 0.0007 |
| 5.63 to 5.88 | 0.0442 | 0.0108 | 0.0311 | 0.0015 | 0.0006 | 0.0003 |
| 5.88 to 6.14 | 0.0427 | 0.0186 | 0.0231 | 0.0006 | 0.0002 | 0.0003 |
| 6.14 to 6.39 | 0.0498 | 0.0221 | 0.0263 | 0.0008 | 0.0003 | 0.0003 |
| 6.39 to 6.65 | 0.0250 | 0.0121 | 0.0124 | 0.0002 | 0.0001 | 0.0002 |
| 6.65 to 6.91 | 0.0167 | 0.0091 | 0.0074 | 0.0001 | 0.0000 | 0.0001 |
| 6.91 to 7.16 | 0.0333 | 0.0192 | 0.0137 | 0.0002 | 0.0001 | 0.0001 |
| 7.16 to 7.42 | 0.0333 | 0.0195 | 0.0136 | 0.0002 | 0.0000 | 0.0001 |
| 7.42 to 7.67 | 0.0333 | 0.0201 | 0.0130 | 0.0002 | 0.0000 | 0.0001 |

#### Heat capacity and entropy

With x = hν/kT, a mode adds k·x²eˣ/(eˣ − 1)² to the heat capacity, k[x/(eˣ − 1) − ln(1 − e⁻ˣ)] to the entropy, and hν/2 + kT ln(1 − e⁻ˣ) to the free energy. These are averaged over the mesh, and given per atom. The mean square frequency is 12.49 THz², which corresponds to a Debye temperature of (h/k)·√(5⟨ν²⟩/3) = 219 K.

| T (K) | Free energy (meV) | Energy (meV) | Entropy (k) | Cv (k) | Cv (J/(g K)) |
| --- | --- | --- | --- | --- | --- |
| 0 | 19.20 | 19.20 | 0.0000 | 0.0000 | 0.0000 |
| 30 | 18.74 | 20.15 | 0.5439 | 0.9579 | 0.0820 |
| 40 | 18.13 | 21.14 | 0.8719 | 1.3294 | 0.1138 |
| 50 | 17.24 | 22.42 | 1.2025 | 1.6341 | 0.1399 |
| 75 | 13.80 | 26.55 | 1.9731 | 2.1518 | 0.1842 |
| 100 | 8.81 | 31.53 | 2.6358 | 2.4423 | 0.2091 |
| 125 | 2.51 | 36.99 | 3.2006 | 2.6120 | 0.2236 |
| 150 | −4.92 | 42.74 | 3.6868 | 2.7170 | 0.2326 |
| 200 | −22.60 | 54.72 | 4.4864 | 2.8323 | 0.2425 |
| 250 | −43.35 | 67.06 | 5.1252 | 2.8898 | 0.2474 |
| 300 | −66.61 | 79.59 | 5.6552 | 2.9223 | 0.2502 |
| 350 | −91.97 | 92.23 | 6.1073 | 2.9424 | 0.2519 |
| 400 | −119.15 | 104.94 | 6.5011 | 2.9555 | 0.2530 |
| 450 | −147.93 | 117.69 | 6.8498 | 2.9647 | 0.2538 |
| 500 | −178.13 | 130.48 | 7.1625 | 2.9712 | 0.2544 |
| 600 | −242.26 | 156.12 | 7.7051 | 2.9798 | 0.2551 |
| 700 | −310.69 | 181.83 | 8.1648 | 2.9851 | 0.2555 |
| 800 | −382.80 | 207.57 | 8.5637 | 2.9885 | 0.2558 |
| 900 | −458.14 | 233.33 | 8.9158 | 2.9908 | 0.2560 |
| 1000 | −536.36 | 259.11 | 9.2310 | 2.9925 | 0.2562 |

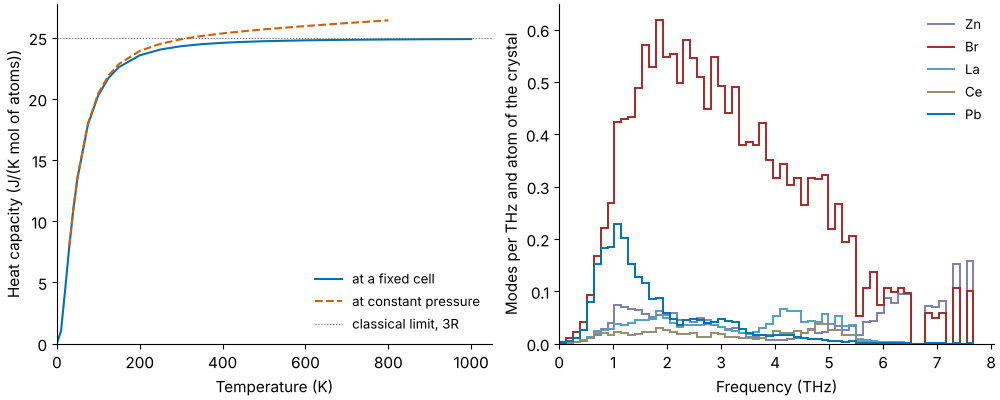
The lattice's heat capacity in S556 (left), and the density of the phonons from which it comes, divided among the elements by their shares of each mode's kinetic energy (right). The curve at constant pressure ends before the strain from warming passes 1.7% in the mean or 3% in one direction.

#### Stiffness

The cell was strained by ±0.6% in each of the six Voigt directions, with shears as engineering strains, and its atoms were relaxed each time. x, y and z are the Cartesian axes in which the conventional cell's unit vectors are a = (1.000, 0.000, 0.000), b = (0.078, 0.997, 0.000), c = (0.282, 0.378, 0.882). Stresses are in GPa, and positive in tension.

| Strain | xx | yy | zz | yz | xz | xy | Energy (meV/atom) | Largest shift (Å) |
| --- | --- | --- | --- | --- | --- | --- | --- | --- |
| +xx | 0.268 | 0.086 | 0.079 | 0.001 | −0.004 | 0.007 | 0.155 | 0.021 |
| −xx | −0.281 | −0.093 | −0.086 | −0.001 | 0.003 | −0.008 | 0.160 | 0.021 |
| +yy | 0.086 | 0.255 | 0.097 | −0.001 | −0.005 | 0.023 | 0.148 | 0.021 |
| −yy | −0.093 | −0.273 | −0.102 | 0.001 | 0.006 | −0.024 | 0.154 | 0.021 |
| +zz | 0.079 | 0.097 | 0.220 | −0.012 | −0.023 | −0.008 | 0.127 | 0.027 |
| −zz | −0.086 | −0.103 | −0.232 | 0.012 | 0.024 | 0.009 | 0.132 | 0.025 |
| +yz | 0.001 | −0.003 | −0.013 | 0.075 | 0.001 | −0.004 | 0.045 | 0.018 |
| −yz | −0.002 | 0.000 | 0.011 | −0.074 | −0.001 | 0.004 | 0.045 | 0.019 |
| +xz | −0.004 | −0.006 | −0.024 | 0.001 | 0.048 | 0.016 | 0.030 | 0.014 |
| −xz | 0.003 | 0.005 | 0.023 | −0.001 | −0.048 | −0.015 | 0.030 | 0.014 |
| +xy | 0.007 | 0.023 | −0.009 | −0.004 | 0.015 | 0.067 | 0.040 | 0.014 |
| −xy | −0.008 | −0.024 | 0.008 | 0.004 | −0.015 | −0.066 | 0.040 | 0.013 |

Each column of the stiffness is the difference between two such stresses over 0.012. So C₁₁ = (0.268 − (−0.281))/0.012 = 45.8 GPa. Making the matrix symmetric and giving it the relaxed structure's symmetry changes no entry by more than 0.1 GPa.

| C (GPa) | xx | yy | zz | yz | xz | xy |
| --- | --- | --- | --- | --- | --- | --- |
| xx | 45.8 | 15.0 | 13.8 | 0.2 | −0.6 | 1.2 |
| yy | 15.0 | 44.0 | 16.6 | −0.2 | −0.9 | 3.9 |
| zz | 13.8 | 16.6 | 37.7 | −2.0 | −3.9 | −1.4 |
| yz | 0.2 | −0.2 | −2.0 | 12.4 | 0.2 | −0.6 |
| xz | −0.6 | −0.9 | −3.9 | 0.2 | 7.9 | 2.6 |
| xy | 1.2 | 3.9 | −1.4 | −0.6 | 2.6 | 11.1 |

Its least eigenvalue is 6.2 GPa, so it resists every strain. Its inverse is the compliance S, and one over the sum of S's upper left nine entries is the static bulk modulus under even pressure, 23.3 GPa.

#### Grüneisen parameters

The force constants were calculated again in each of the twelve strained cells. A mode with eigenvector e and angular frequency ω then has γᵢ = −⟨e|∂D/∂εᵢ|e⟩/(2ω²) = −∂ln ω/∂εᵢ, where D is the dynamical matrix, and its volume parameter is the mean of γ along x, y and z. The optical modes at Γ are these. Modes within 0.005 THz share their mean. No separate long-range electric term is added to the phonons, so the splitting of longitudinal from transverse optical modes is missing at Γ and rough near it.

| Mode | THz | Mostly | γ xx | γ yy | γ zz | γ volume |
| --- | --- | --- | --- | --- | --- | --- |
| 4 | 0.67 | Pb 51% | 0.30 | 1.03 | −1.91 | −0.19 |
| 5 | 0.68 | Pb 50% | 1.25 | 2.43 | −0.67 | 1.00 |
| 6 | 0.70 | Pb 43% | 1.70 | 3.55 | 0.35 | 1.87 |
| 7 | 0.79 | Br 44% | 0.36 | 1.91 | −0.25 | 0.67 |
| 8 | 0.80 | Pb 46% | 1.35 | 4.74 | −0.20 | 1.96 |
| 9 | 0.84 | Pb 48% | 2.04 | 2.43 | 1.17 | 1.88 |
| 10 | 0.88 | Pb 45% | 0.19 | 2.95 | 0.08 | 1.07 |
| 11 | 0.92 | Pb 50% | 1.91 | 2.04 | 1.98 | 1.98 |
| 12 | 0.93 | Br 53% | 0.43 | 1.64 | −0.05 | 0.67 |
| 13 | 1.01 | Br 58% | 2.24 | 1.63 | 2.53 | 2.14 |
| 14 | 1.03 | Br 51% | 2.49 | 1.94 | 1.97 | 2.14 |
| 15 | 1.04 | Br 47% | 1.10 | 2.31 | 0.97 | 1.46 |
| 16 | 1.06 | Br 52% | 0.69 | 2.47 | 1.29 | 1.48 |
| 17 | 1.08 | Br 52% | 1.75 | 1.54 | 0.91 | 1.40 |
| 18 | 1.12 | Br 49% | 1.78 | 1.86 | 1.14 | 1.59 |
| 19 | 1.13 | Br 64% | 0.64 | 2.13 | 0.28 | 1.02 |
| 20 | 1.14 | Br 62% | 0.95 | 1.34 | 0.91 | 1.07 |
| 21 | 1.15 | Br 53% | 1.38 | 1.47 | 0.89 | 1.25 |
| 22 | 1.18 | Br 46% | 1.42 | 1.50 | 1.47 | 1.46 |
| 23 | 1.23 | Br 58% | 0.58 | 1.69 | 0.90 | 1.05 |
| 24 | 1.23 | Br 54% | 0.79 | 2.03 | 1.05 | 1.29 |
| 25 | 1.24 | Br 49% | 1.20 | 1.69 | 1.04 | 1.31 |
| 26 | 1.26 | Br 50% | 1.38 | 2.05 | 1.57 | 1.67 |
| 27 | 1.29 | Br 55% | 0.84 | 1.64 | 1.06 | 1.18 |
| 28 | 1.32 | Br 58% | 0.64 | 1.67 | 1.33 | 1.22 |
| 29 | 1.34 | Br 66% | 1.37 | 1.71 | 1.73 | 1.60 |
| 30 | 1.38 | Br 71% | 1.18 | 1.38 | 0.88 | 1.14 |
| 31 | 1.39 | Br 68% | 1.63 | 1.60 | 1.37 | 1.53 |
| 32 | 1.40 | Br 64% | 1.63 | 1.60 | 1.37 | 1.53 |
| 33 | 1.42 | Br 66% | 2.11 | 2.07 | 1.34 | 1.84 |
| 34 | 1.45 | Br 70% | 1.62 | 1.98 | 1.33 | 1.64 |
| 35 | 1.49 | Br 67% | 1.86 | 2.02 | 1.35 | 1.74 |
| 36 | 1.52 | Br 76% | 1.04 | 1.44 | 0.70 | 1.06 |
| 37 | 1.53 | Br 67% | 1.07 | 1.13 | 0.78 | 0.99 |
| 38 | 1.55 | Br 75% | 0.97 | 1.30 | 1.82 | 1.36 |
| 39 | 1.56 | Br 67% | 1.69 | 1.76 | 0.95 | 1.47 |
| 40 | 1.59 | Br 73% | 0.97 | 1.94 | 1.08 | 1.33 |
| 41 | 1.61 | Br 66% | 1.17 | 1.48 | 0.99 | 1.21 |
| 42 | 1.64 | Br 73% | 1.01 | 1.62 | 1.76 | 1.46 |
| 43 | 1.65 | Br 70% | 1.94 | 1.66 | 1.23 | 1.61 |
| 44 | 1.68 | Br 80% | 1.11 | 1.20 | 1.68 | 1.33 |
| 45 | 1.70 | Br 68% | 1.36 | 2.10 | 1.34 | 1.60 |
| 46 | 1.74 | Br 71% | 1.58 | 1.73 | 1.50 | 1.60 |
| 47 | 1.76 | Br 75% | 1.55 | 1.51 | 1.30 | 1.45 |
| 48 | 1.77 | Br 76% | 1.79 | 1.79 | 1.69 | 1.76 |
| 49 | 1.81 | Br 66% | 0.58 | 1.53 | 0.46 | 0.86 |
| 50 | 1.83 | Br 74% | 1.61 | 1.80 | 1.76 | 1.72 |
| 51 | 1.86 | Br 61% | 1.45 | 1.97 | 1.63 | 1.68 |
| 52 | 1.86 | Br 79% | 1.45 | 1.97 | 1.63 | 1.68 |
| 53 | 1.88 | Br 72% | 1.56 | 1.71 | 1.80 | 1.69 |
| 54 | 1.89 | Br 77% | 1.10 | 1.57 | 0.96 | 1.21 |
| 55 | 1.93 | Br 72% | 1.05 | 1.79 | 1.29 | 1.38 |
| 56 | 1.95 | Br 75% | 0.71 | 1.38 | 0.98 | 1.02 |
| 57 | 1.96 | Br 66% | 1.58 | 1.54 | 1.04 | 1.39 |
| 58 | 1.98 | Br 74% | 0.67 | 1.35 | 1.10 | 1.04 |
| 59 | 2.00 | Br 77% | 1.32 | 1.69 | 2.05 | 1.69 |
| 60 | 2.01 | Br 76% | 0.93 | 1.91 | 1.17 | 1.34 |
| 61 | 2.04 | Br 80% | 1.80 | 1.30 | 1.47 | 1.52 |
| 62 | 2.06 | Br 79% | 1.49 | 1.40 | 1.75 | 1.55 |
| 63 | 2.07 | Br 78% | 1.09 | 1.63 | 1.34 | 1.35 |
| 64 | 2.11 | Br 76% | 1.35 | 1.43 | 1.08 | 1.29 |
| 65 | 2.14 | Br 76% | 1.49 | 1.75 | 1.49 | 1.57 |
| 66 | 2.15 | Br 75% | 1.26 | 1.50 | 0.97 | 1.24 |
| 67 | 2.18 | Br 81% | 0.54 | 1.56 | 1.27 | 1.12 |
| 68 | 2.21 | Br 83% | 1.18 | 1.96 | 1.49 | 1.54 |
| 69 | 2.25 | Br 81% | 1.46 | 1.34 | 1.49 | 1.43 |
| 70 | 2.28 | Br 83% | 1.58 | 1.88 | 1.10 | 1.52 |
| 71 | 2.29 | Br 75% | 0.84 | 1.98 | 1.07 | 1.30 |
| 72 | 2.31 | Br 81% | 1.46 | 1.66 | 1.74 | 1.62 |
| 73 | 2.34 | Br 83% | 1.26 | 1.74 | 1.39 | 1.46 |
| 74 | 2.35 | Br 84% | 0.94 | 1.21 | 1.40 | 1.18 |
| 75 | 2.37 | Br 83% | 1.81 | 1.78 | 2.01 | 1.87 |
| 76 | 2.39 | Br 73% | 0.96 | 1.79 | 1.53 | 1.43 |
| 77 | 2.41 | Br 78% | 0.81 | 1.19 | 1.32 | 1.11 |
| 78 | 2.44 | Br 76% | 1.14 | 1.69 | 1.32 | 1.38 |
| 79 | 2.47 | Br 87% | 1.30 | 1.70 | 1.27 | 1.42 |
| 80 | 2.51 | Br 79% | 0.72 | 1.40 | 0.73 | 0.95 |
| 81 | 2.53 | Br 83% | 1.95 | 1.73 | 1.58 | 1.75 |
| 82 | 2.54 | Br 79% | 1.33 | 1.86 | 1.25 | 1.48 |
| 83 | 2.56 | Br 79% | 1.48 | 1.71 | 1.06 | 1.41 |
| 84 | 2.60 | Br 82% | 1.76 | 1.55 | 1.51 | 1.61 |
| 85 | 2.63 | Br 72% | 0.80 | 1.50 | 0.46 | 0.92 |
| 86 | 2.65 | Br 79% | 0.94 | 1.66 | 1.37 | 1.32 |
| 87 | 2.67 | Br 74% | 1.04 | 1.45 | 1.34 | 1.27 |
| 88 | 2.70 | Br 79% | 1.24 | 1.39 | 1.40 | 1.34 |
| 89 | 2.74 | Br 76% | 1.54 | 1.45 | 1.60 | 1.53 |
| 90 | 2.77 | Br 74% | 0.48 | 1.10 | 1.07 | 0.89 |
| 91 | 2.78 | Br 79% | 1.43 | 1.43 | 1.74 | 1.53 |
| 92 | 2.80 | Br 83% | 1.00 | 1.22 | 1.09 | 1.10 |
| 93 | 2.85 | Br 81% | 1.09 | 1.19 | 1.16 | 1.15 |
| 94 | 2.87 | Br 73% | 1.12 | 1.43 | 1.05 | 1.20 |
| 95 | 2.89 | Br 81% | 0.21 | 1.30 | 1.39 | 0.97 |
| 96 | 2.91 | Br 85% | 1.26 | 1.11 | 1.44 | 1.27 |
| 97 | 2.92 | Br 77% | 1.31 | 1.19 | 0.87 | 1.12 |
| 98 | 2.93 | Br 80% | 0.48 | 1.06 | 1.03 | 0.86 |
| 99 | 2.98 | Br 81% | 0.94 | 1.01 | 0.95 | 0.96 |
| 100 | 2.99 | Br 78% | 1.02 | 0.88 | 0.98 | 0.96 |
| 101 | 3.04 | Br 80% | 0.98 | 0.79 | 1.54 | 1.10 |
| 102 | 3.08 | Br 80% | 1.07 | 0.93 | 0.76 | 0.92 |
| 103 | 3.11 | Br 83% | 1.27 | 0.91 | 0.81 | 1.00 |
| 104 | 3.12 | Br 77% | 0.89 | 0.88 | 1.00 | 0.92 |
| 105 | 3.17 | Br 83% | 0.95 | 0.88 | 0.78 | 0.87 |
| 106 | 3.19 | Br 78% | 1.26 | 0.99 | 1.25 | 1.17 |
| 107 | 3.24 | Br 83% | 1.16 | 1.06 | 0.81 | 1.01 |
| 108 | 3.27 | Br 83% | 0.93 | 1.32 | 0.82 | 1.02 |
| 109 | 3.31 | Br 87% | 0.88 | 0.93 | 0.56 | 0.79 |
| 110 | 3.32 | Br 77% | 0.92 | 1.01 | 0.87 | 0.93 |
| 111 | 3.36 | Br 83% | 1.32 | 1.14 | 1.22 | 1.23 |
| 112 | 3.38 | Br 86% | 1.03 | 1.01 | 1.01 | 1.02 |
| 113 | 3.42 | Br 76% | 1.09 | 1.30 | 1.15 | 1.18 |
| 114 | 3.44 | Br 85% | 0.80 | 1.05 | 1.20 | 1.02 |
| 115 | 3.48 | Br 90% | 0.94 | 1.16 | 1.13 | 1.08 |
| 116 | 3.55 | Br 89% | 1.59 | 1.02 | 1.14 | 1.25 |
| 117 | 3.57 | Br 86% | 1.15 | 0.83 | 1.08 | 1.02 |
| 118 | 3.60 | Br 84% | 0.70 | 1.46 | 0.91 | 1.02 |
| 119 | 3.64 | Br 84% | 1.03 | 1.18 | 1.01 | 1.07 |
| 120 | 3.71 | Br 86% | 0.35 | 1.16 | 0.83 | 0.78 |
| 121 | 3.75 | Br 85% | 0.70 | 1.23 | 0.90 | 0.94 |
| 122 | 3.77 | Br 87% | 0.89 | 1.10 | 0.75 | 0.91 |
| 123 | 3.78 | Br 83% | 1.02 | 1.34 | 0.98 | 1.11 |
| 124 | 3.81 | Br 83% | 1.20 | 0.69 | 0.70 | 0.87 |
| 125 | 3.83 | Br 87% | 1.26 | 0.84 | 1.27 | 1.13 |
| 126 | 3.94 | Br 78% | 0.98 | 1.02 | −0.07 | 0.64 |
| 127 | 3.96 | Br 85% | 0.74 | 0.97 | 0.66 | 0.79 |
| 128 | 3.98 | Br 73% | 0.96 | 1.59 | 0.88 | 1.14 |
| 129 | 4.01 | Br 74% | 1.04 | 1.35 | 0.66 | 1.01 |
| 130 | 4.05 | Br 73% | 1.09 | 1.33 | 0.93 | 1.12 |
| 131 | 4.06 | Br 77% | 1.09 | 1.33 | 0.93 | 1.12 |
| 132 | 4.16 | Br 79% | 0.74 | 0.91 | 0.97 | 0.87 |
| 133 | 4.19 | Br 80% | 1.07 | 0.68 | 0.60 | 0.78 |
| 134 | 4.21 | Br 74% | 1.19 | 1.14 | 0.84 | 1.05 |
| 135 | 4.23 | Br 74% | 0.66 | 0.88 | 0.82 | 0.79 |
| 136 | 4.28 | Br 76% | 0.88 | 0.85 | 0.54 | 0.76 |
| 137 | 4.30 | Br 73% | 0.62 | 1.06 | 0.56 | 0.75 |
| 138 | 4.37 | Br 69% | 0.99 | 0.96 | 0.58 | 0.84 |
| 139 | 4.39 | Br 81% | 1.10 | 0.90 | 0.76 | 0.92 |
| 140 | 4.41 | Br 76% | 0.82 | 0.68 | 0.56 | 0.68 |
| 141 | 4.45 | Br 65% | 1.15 | 0.52 | 0.95 | 0.87 |
| 142 | 4.49 | Br 73% | 1.38 | 0.64 | 0.72 | 0.92 |
| 143 | 4.55 | Br 74% | 0.73 | 0.53 | 0.96 | 0.74 |
| 144 | 4.58 | Br 77% | 0.83 | 0.93 | 1.00 | 0.92 |
| 145 | 4.61 | Br 76% | 1.17 | 0.61 | 0.88 | 0.89 |
| 146 | 4.65 | Br 77% | 0.76 | 0.78 | 0.73 | 0.76 |
| 147 | 4.73 | Br 78% | 0.75 | 0.61 | 1.01 | 0.79 |
| 148 | 4.75 | Br 76% | 0.96 | 0.47 | 0.91 | 0.78 |
| 149 | 4.78 | Br 63% | 1.40 | 0.41 | 0.31 | 0.70 |
| 150 | 4.85 | Br 75% | 1.13 | 0.50 | 0.48 | 0.70 |
| 151 | 4.87 | Br 73% | 0.84 | 0.70 | 0.33 | 0.62 |
| 152 | 4.90 | Br 79% | 0.49 | 0.47 | 0.89 | 0.62 |
| 153 | 4.93 | Br 75% | 0.99 | 0.77 | 0.55 | 0.77 |
| 154 | 5.00 | Br 72% | 0.63 | 0.64 | 0.63 | 0.64 |
| 155 | 5.06 | Br 57% | 0.89 | 0.25 | 0.75 | 0.63 |
| 156 | 5.09 | Br 74% | 0.80 | 0.63 | 0.52 | 0.65 |
| 157 | 5.16 | Br 70% | 0.90 | 0.83 | 0.35 | 0.69 |
| 158 | 5.19 | Br 72% | 0.86 | 0.62 | 0.45 | 0.64 |
| 159 | 5.24 | Br 74% | 0.57 | 0.89 | 0.78 | 0.75 |
| 160 | 5.27 | Br 60% | 0.78 | 0.53 | 0.54 | 0.61 |
| 161 | 5.35 | Br 75% | 0.70 | 0.77 | 0.85 | 0.77 |
| 162 | 5.40 | Br 67% | 0.80 | 0.42 | 0.58 | 0.60 |
| 163 | 5.48 | Br 75% | 0.84 | 0.70 | 0.64 | 0.73 |
| 164 | 5.63 | Br 62% | 0.15 | 1.26 | 0.52 | 0.65 |
| 165 | 5.69 | Br 70% | 0.60 | 0.99 | 0.68 | 0.75 |
| 166 | 5.81 | Br 78% | 0.11 | 1.04 | 0.50 | 0.55 |
| 167 | 5.94 | Br 55% | 0.48 | 0.62 | 0.53 | 0.54 |
| 168 | 6.06 | Br 53% | 0.45 | 1.28 | 0.34 | 0.69 |
| 169 | 6.11 | Br 53% | 0.18 | 1.32 | 0.30 | 0.60 |
| 170 | 6.13 | Br 56% | −0.48 | 1.02 | 0.15 | 0.23 |
| 171 | 6.31 | Br 52% | 0.56 | 0.86 | 0.42 | 0.61 |
| 172 | 6.37 | Br 52% | 0.61 | 0.70 | 0.61 | 0.64 |
| 173 | 6.45 | Zn 50% | 0.62 | 0.88 | 0.62 | 0.71 |
| 174 | 6.84 | Zn 55% | 0.33 | 0.90 | 0.36 | 0.53 |
| 175 | 6.95 | Zn 58% | 0.17 | 1.56 | −0.09 | 0.55 |
| 176 | 7.14 | Zn 58% | 0.13 | 0.75 | 0.11 | 0.33 |
| 177 | 7.31 | Zn 59% | 0.56 | 0.40 | 0.20 | 0.38 |
| 178 | 7.33 | Zn 58% | 0.86 | 0.48 | 0.44 | 0.59 |
| 179 | 7.56 | Zn 60% | 1.00 | 0.76 | 0.59 | 0.78 |
| 180 | 7.62 | Zn 60% | 0.55 | 0.34 | 0.60 | 0.49 |

Over the whole mesh, with the branches numbered by frequency at each wave vector:

| Branch | Range (THz) | Mean γ | Its standard deviation | Heat capacity at 300 K (k) | Mostly |
| --- | --- | --- | --- | --- | --- |
| 1 | 0.08i to 0.66 | 3.30 | 4.26 | 0.979 | Br 49% |
| 2 | 0.15 to 0.69 | 1.99 | 1.01 | 0.999 | Br 49% |
| 3 | 0.21 to 0.72 | 2.20 | 1.28 | 0.999 | Br 45% |
| 4 | 0.46 to 0.76 | 1.48 | 0.63 | 0.999 | Br 45% |
| 5 | 0.56 to 0.79 | 1.65 | 0.66 | 0.999 | Br 45% |
| 6 | 0.70 to 0.83 | 1.51 | 0.57 | 0.999 | Br 45% |
| 7 | 0.72 to 0.85 | 1.42 | 0.46 | 0.999 | Br 45% |
| 8 | 0.77 to 0.89 | 1.37 | 0.39 | 0.999 | Br 46% |
| 9 | 0.81 to 0.91 | 1.29 | 0.38 | 0.998 | Br 47% |
| 10 | 0.86 to 0.94 | 1.31 | 0.36 | 0.998 | Br 48% |
| 11 | 0.89 to 0.97 | 1.37 | 0.30 | 0.998 | Br 49% |
| 12 | 0.92 to 0.99 | 1.44 | 0.29 | 0.998 | Br 51% |
| 13 | 0.95 to 1.02 | 1.54 | 0.31 | 0.998 | Br 50% |
| 14 | 0.98 to 1.05 | 1.51 | 0.26 | 0.998 | Br 52% |
| 15 | 1.02 to 1.07 | 1.48 | 0.20 | 0.998 | Br 54% |
| 16 | 1.05 to 1.09 | 1.47 | 0.20 | 0.998 | Br 53% |
| 17 | 1.07 to 1.12 | 1.55 | 0.21 | 0.997 | Br 53% |
| 18 | 1.09 to 1.13 | 1.48 | 0.25 | 0.997 | Br 54% |
| 19 | 1.11 to 1.16 | 1.50 | 0.23 | 0.997 | Br 55% |
| 20 | 1.13 to 1.18 | 1.49 | 0.25 | 0.997 | Br 55% |
| 21 | 1.15 to 1.21 | 1.46 | 0.24 | 0.997 | Br 56% |
| 22 | 1.18 to 1.23 | 1.48 | 0.18 | 0.997 | Br 56% |
| 23 | 1.20 to 1.26 | 1.47 | 0.20 | 0.997 | Br 56% |
| 24 | 1.22 to 1.28 | 1.46 | 0.24 | 0.997 | Br 58% |
| 25 | 1.23 to 1.29 | 1.45 | 0.20 | 0.997 | Br 59% |
| 26 | 1.26 to 1.31 | 1.46 | 0.16 | 0.996 | Br 60% |
| 27 | 1.28 to 1.33 | 1.42 | 0.16 | 0.996 | Br 61% |
| 28 | 1.31 to 1.35 | 1.44 | 0.18 | 0.996 | Br 60% |
| 29 | 1.33 to 1.37 | 1.44 | 0.16 | 0.996 | Br 61% |
| 30 | 1.35 to 1.40 | 1.36 | 0.17 | 0.996 | Br 62% |
| 31 | 1.38 to 1.43 | 1.40 | 0.16 | 0.996 | Br 63% |
| 32 | 1.40 to 1.46 | 1.40 | 0.16 | 0.996 | Br 64% |
| 33 | 1.42 to 1.48 | 1.46 | 0.18 | 0.996 | Br 65% |
| 34 | 1.44 to 1.50 | 1.43 | 0.17 | 0.995 | Br 66% |
| 35 | 1.46 to 1.53 | 1.36 | 0.17 | 0.995 | Br 67% |
| 36 | 1.49 to 1.55 | 1.33 | 0.14 | 0.995 | Br 67% |
| 37 | 1.51 to 1.56 | 1.42 | 0.15 | 0.995 | Br 67% |
| 38 | 1.54 to 1.58 | 1.44 | 0.15 | 0.995 | Br 69% |
| 39 | 1.56 to 1.61 | 1.45 | 0.17 | 0.995 | Br 70% |
| 40 | 1.58 to 1.62 | 1.48 | 0.13 | 0.995 | Br 71% |
| 41 | 1.60 to 1.64 | 1.46 | 0.15 | 0.994 | Br 71% |
| 42 | 1.62 to 1.66 | 1.45 | 0.16 | 0.994 | Br 72% |
| 43 | 1.64 to 1.68 | 1.51 | 0.15 | 0.994 | Br 73% |
| 44 | 1.66 to 1.70 | 1.50 | 0.14 | 0.994 | Br 73% |
| 45 | 1.68 to 1.72 | 1.50 | 0.16 | 0.994 | Br 73% |
| 46 | 1.70 to 1.75 | 1.43 | 0.17 | 0.994 | Br 72% |
| 47 | 1.72 to 1.77 | 1.45 | 0.16 | 0.994 | Br 71% |
| 48 | 1.75 to 1.79 | 1.44 | 0.17 | 0.993 | Br 71% |
| 49 | 1.77 to 1.81 | 1.49 | 0.18 | 0.993 | Br 72% |
| 50 | 1.79 to 1.83 | 1.47 | 0.14 | 0.993 | Br 73% |
| 51 | 1.81 to 1.85 | 1.49 | 0.14 | 0.993 | Br 72% |
| 52 | 1.84 to 1.87 | 1.44 | 0.17 | 0.993 | Br 73% |
| 53 | 1.85 to 1.89 | 1.47 | 0.13 | 0.993 | Br 73% |
| 54 | 1.87 to 1.91 | 1.44 | 0.14 | 0.992 | Br 72% |
| 55 | 1.90 to 1.93 | 1.41 | 0.13 | 0.992 | Br 73% |
| 56 | 1.92 to 1.95 | 1.35 | 0.14 | 0.992 | Br 72% |
| 57 | 1.94 to 1.98 | 1.37 | 0.11 | 0.992 | Br 75% |
| 58 | 1.96 to 2.00 | 1.36 | 0.13 | 0.992 | Br 75% |
| 59 | 1.98 to 2.02 | 1.37 | 0.14 | 0.991 | Br 76% |
| 60 | 1.99 to 2.05 | 1.31 | 0.14 | 0.991 | Br 75% |
| 61 | 2.02 to 2.07 | 1.31 | 0.14 | 0.991 | Br 75% |
| 62 | 2.05 to 2.09 | 1.25 | 0.12 | 0.991 | Br 76% |
| 63 | 2.07 to 2.11 | 1.28 | 0.13 | 0.991 | Br 77% |
| 64 | 2.09 to 2.13 | 1.36 | 0.13 | 0.991 | Br 78% |
| 65 | 2.12 to 2.16 | 1.36 | 0.12 | 0.990 | Br 77% |
| 66 | 2.14 to 2.18 | 1.35 | 0.11 | 0.990 | Br 78% |
| 67 | 2.17 to 2.22 | 1.31 | 0.13 | 0.990 | Br 79% |
| 68 | 2.20 to 2.24 | 1.38 | 0.11 | 0.990 | Br 79% |
| 69 | 2.23 to 2.27 | 1.34 | 0.11 | 0.989 | Br 80% |
| 70 | 2.25 to 2.30 | 1.39 | 0.14 | 0.989 | Br 79% |
| 71 | 2.28 to 2.32 | 1.41 | 0.13 | 0.989 | Br 79% |
| 72 | 2.30 to 2.33 | 1.46 | 0.17 | 0.989 | Br 79% |
| 73 | 2.31 to 2.35 | 1.47 | 0.15 | 0.988 | Br 79% |
| 74 | 2.34 to 2.38 | 1.44 | 0.16 | 0.988 | Br 80% |
| 75 | 2.37 to 2.41 | 1.48 | 0.15 | 0.988 | Br 82% |
| 76 | 2.39 to 2.43 | 1.44 | 0.14 | 0.988 | Br 80% |
| 77 | 2.41 to 2.46 | 1.42 | 0.17 | 0.987 | Br 80% |
| 78 | 2.43 to 2.48 | 1.47 | 0.16 | 0.987 | Br 80% |
| 79 | 2.46 to 2.50 | 1.50 | 0.19 | 0.987 | Br 80% |
| 80 | 2.49 to 2.52 | 1.45 | 0.22 | 0.987 | Br 79% |
| 81 | 2.52 to 2.55 | 1.38 | 0.14 | 0.986 | Br 78% |
| 82 | 2.54 to 2.58 | 1.34 | 0.14 | 0.986 | Br 80% |
| 83 | 2.56 to 2.59 | 1.31 | 0.14 | 0.986 | Br 80% |
| 84 | 2.59 to 2.63 | 1.26 | 0.13 | 0.986 | Br 80% |
| 85 | 2.61 to 2.65 | 1.29 | 0.16 | 0.985 | Br 78% |
| 86 | 2.63 to 2.67 | 1.27 | 0.13 | 0.985 | Br 76% |
| 87 | 2.66 to 2.71 | 1.35 | 0.11 | 0.985 | Br 76% |
| 88 | 2.68 to 2.73 | 1.40 | 0.12 | 0.984 | Br 77% |
| 89 | 2.72 to 2.76 | 1.26 | 0.13 | 0.984 | Br 75% |
| 90 | 2.74 to 2.80 | 1.30 | 0.13 | 0.984 | Br 77% |
| 91 | 2.76 to 2.82 | 1.26 | 0.14 | 0.984 | Br 78% |
| 92 | 2.80 to 2.85 | 1.05 | 0.10 | 0.983 | Br 79% |
| 93 | 2.83 to 2.88 | 1.07 | 0.12 | 0.983 | Br 81% |
| 94 | 2.86 to 2.90 | 1.02 | 0.13 | 0.983 | Br 81% |
| 95 | 2.88 to 2.93 | 1.07 | 0.13 | 0.982 | Br 81% |
| 96 | 2.90 to 2.96 | 1.02 | 0.14 | 0.982 | Br 81% |
| 97 | 2.91 to 2.98 | 1.05 | 0.14 | 0.982 | Br 81% |
| 98 | 2.94 to 3.00 | 1.03 | 0.14 | 0.981 | Br 80% |
| 99 | 2.97 to 3.03 | 0.98 | 0.09 | 0.981 | Br 80% |
| 100 | 3.00 to 3.05 | 1.03 | 0.09 | 0.981 | Br 79% |
| 101 | 3.03 to 3.08 | 1.05 | 0.11 | 0.980 | Br 78% |
| 102 | 3.06 to 3.12 | 1.00 | 0.08 | 0.980 | Br 79% |
| 103 | 3.09 to 3.14 | 1.00 | 0.10 | 0.980 | Br 79% |
| 104 | 3.11 to 3.17 | 1.02 | 0.13 | 0.979 | Br 79% |
| 105 | 3.15 to 3.19 | 1.00 | 0.11 | 0.979 | Br 81% |
| 106 | 3.18 to 3.23 | 1.01 | 0.10 | 0.978 | Br 81% |
| 107 | 3.21 to 3.26 | 1.06 | 0.10 | 0.978 | Br 82% |
| 108 | 3.24 to 3.29 | 1.04 | 0.08 | 0.978 | Br 83% |
| 109 | 3.27 to 3.31 | 0.98 | 0.09 | 0.977 | Br 82% |
| 110 | 3.29 to 3.34 | 0.98 | 0.08 | 0.977 | Br 81% |
| 111 | 3.32 to 3.37 | 1.00 | 0.08 | 0.976 | Br 82% |
| 112 | 3.35 to 3.40 | 1.03 | 0.09 | 0.976 | Br 83% |
| 113 | 3.40 to 3.44 | 1.02 | 0.09 | 0.975 | Br 84% |
| 114 | 3.43 to 3.48 | 1.06 | 0.07 | 0.975 | Br 84% |
| 115 | 3.46 to 3.51 | 1.08 | 0.07 | 0.974 | Br 86% |
| 116 | 3.49 to 3.56 | 1.07 | 0.10 | 0.974 | Br 86% |
| 117 | 3.55 to 3.59 | 1.08 | 0.07 | 0.973 | Br 87% |
| 118 | 3.58 to 3.64 | 1.05 | 0.07 | 0.973 | Br 86% |
| 119 | 3.61 to 3.68 | 1.04 | 0.07 | 0.972 | Br 87% |
| 120 | 3.65 to 3.70 | 0.98 | 0.09 | 0.972 | Br 87% |
| 121 | 3.70 to 3.76 | 1.02 | 0.07 | 0.971 | Br 86% |
| 122 | 3.72 to 3.79 | 1.00 | 0.07 | 0.970 | Br 87% |
| 123 | 3.74 to 3.81 | 0.96 | 0.09 | 0.970 | Br 86% |
| 124 | 3.79 to 3.84 | 0.92 | 0.08 | 0.969 | Br 85% |
| 125 | 3.83 to 3.88 | 0.91 | 0.11 | 0.969 | Br 84% |
| 126 | 3.87 to 3.94 | 0.92 | 0.10 | 0.968 | Br 83% |
| 127 | 3.90 to 3.97 | 0.92 | 0.07 | 0.968 | Br 78% |
| 128 | 3.94 to 4.01 | 0.94 | 0.10 | 0.967 | Br 80% |
| 129 | 3.98 to 4.05 | 0.91 | 0.10 | 0.966 | Br 76% |
| 130 | 4.03 to 4.07 | 0.98 | 0.11 | 0.966 | Br 74% |
| 131 | 4.06 to 4.13 | 0.96 | 0.08 | 0.965 | Br 76% |
| 132 | 4.11 to 4.16 | 0.86 | 0.07 | 0.964 | Br 77% |
| 133 | 4.14 to 4.20 | 0.98 | 0.12 | 0.964 | Br 77% |
| 134 | 4.18 to 4.23 | 0.97 | 0.09 | 0.963 | Br 74% |
| 135 | 4.22 to 4.26 | 0.88 | 0.10 | 0.963 | Br 73% |
| 136 | 4.26 to 4.31 | 0.85 | 0.12 | 0.962 | Br 76% |
| 137 | 4.28 to 4.36 | 0.86 | 0.10 | 0.961 | Br 73% |
| 138 | 4.34 to 4.39 | 0.82 | 0.07 | 0.960 | Br 74% |
| 139 | 4.37 to 4.44 | 0.77 | 0.09 | 0.960 | Br 73% |
| 140 | 4.40 to 4.48 | 0.72 | 0.09 | 0.959 | Br 76% |
| 141 | 4.44 to 4.55 | 0.76 | 0.09 | 0.958 | Br 74% |
| 142 | 4.49 to 4.58 | 0.76 | 0.12 | 0.957 | Br 73% |
| 143 | 4.55 to 4.61 | 0.80 | 0.06 | 0.956 | Br 76% |
| 144 | 4.58 to 4.66 | 0.80 | 0.06 | 0.956 | Br 74% |
| 145 | 4.61 to 4.68 | 0.80 | 0.06 | 0.955 | Br 75% |
| 146 | 4.65 to 4.74 | 0.79 | 0.06 | 0.954 | Br 76% |
| 147 | 4.71 to 4.77 | 0.72 | 0.06 | 0.953 | Br 77% |
| 148 | 4.74 to 4.81 | 0.73 | 0.07 | 0.953 | Br 75% |
| 149 | 4.77 to 4.84 | 0.70 | 0.07 | 0.952 | Br 72% |
| 150 | 4.83 to 4.90 | 0.63 | 0.08 | 0.951 | Br 74% |
| 151 | 4.86 to 4.93 | 0.66 | 0.08 | 0.950 | Br 72% |
| 152 | 4.90 to 4.96 | 0.68 | 0.06 | 0.950 | Br 73% |
| 153 | 4.93 to 4.99 | 0.68 | 0.09 | 0.949 | Br 70% |
| 154 | 4.98 to 5.06 | 0.73 | 0.06 | 0.948 | Br 72% |
| 155 | 5.04 to 5.12 | 0.70 | 0.04 | 0.947 | Br 68% |
| 156 | 5.08 to 5.17 | 0.68 | 0.04 | 0.946 | Br 69% |
| 157 | 5.13 to 5.21 | 0.69 | 0.04 | 0.945 | Br 69% |
| 158 | 5.17 to 5.25 | 0.72 | 0.04 | 0.944 | Br 69% |
| 159 | 5.21 to 5.32 | 0.69 | 0.04 | 0.943 | Br 72% |
| 160 | 5.24 to 5.38 | 0.69 | 0.04 | 0.941 | Br 71% |
| 161 | 5.35 to 5.41 | 0.66 | 0.06 | 0.941 | Br 73% |
| 162 | 5.36 to 5.52 | 0.65 | 0.06 | 0.939 | Br 66% |
| 163 | 5.44 to 5.58 | 0.69 | 0.05 | 0.938 | Br 69% |
| 164 | 5.57 to 5.72 | 0.61 | 0.02 | 0.935 | Br 64% |
| 165 | 5.70 to 5.82 | 0.67 | 0.05 | 0.932 | Br 71% |
| 166 | 5.79 to 5.92 | 0.56 | 0.02 | 0.930 | Br 73% |
| 167 | 5.94 to 5.99 | 0.58 | 0.02 | 0.928 | Br 54% |
| 168 | 6.05 to 6.13 | 0.65 | 0.03 | 0.925 | Br 54% |
| 169 | 6.09 to 6.22 | 0.61 | 0.05 | 0.923 | Br 54% |
| 170 | 6.13 to 6.29 | 0.30 | 0.05 | 0.922 | Br 53% |
| 171 | 6.31 to 6.35 | 0.59 | 0.03 | 0.919 | Br 52% |
| 172 | 6.37 to 6.42 | 0.62 | 0.03 | 0.917 | Br 52% |
| 173 | 6.42 to 6.46 | 0.71 | 0.03 | 0.916 | Zn 50% |
| 174 | 6.84 to 6.89 | 0.52 | 0.01 | 0.906 | Zn 55% |
| 175 | 6.95 to 7.05 | 0.54 | 0.01 | 0.902 | Zn 57% |
| 176 | 7.13 to 7.15 | 0.32 | 0.01 | 0.898 | Zn 58% |
| 177 | 7.31 to 7.35 | 0.48 | 0.08 | 0.893 | Zn 59% |
| 178 | 7.33 to 7.37 | 0.50 | 0.08 | 0.893 | Zn 58% |
| 179 | 7.56 to 7.62 | 0.74 | 0.04 | 0.886 | Zn 60% |
| 180 | 7.62 to 7.67 | 0.51 | 0.02 | 0.884 | Zn 60% |

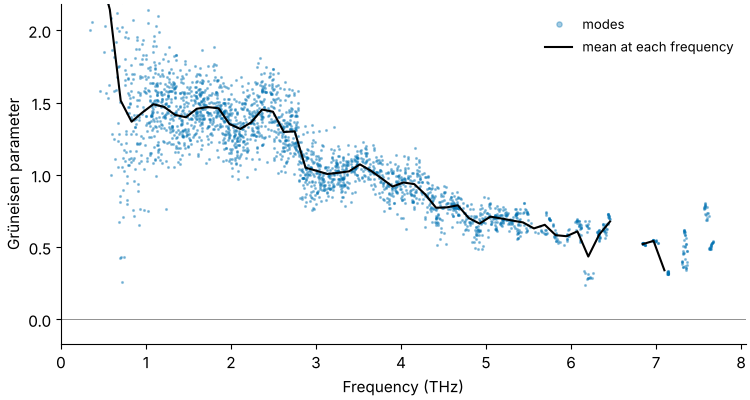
The volume Grüneisen parameters of 2,500 modes of S556 picked at random from the mesh, of which 15 lie outside the plot. A positive one softens as the crystal swells. Modes with a negative one hold 0.0% of the heat capacity at 300 K.

#### Expansion to first order

Warming at a fixed cell builds up a thermal pressure, positive in compression, whose slope with temperature is Σ c·γᵢ/V over the modes, where c is a mode's heat capacity. Letting the cell yield turns that into α = S·Σ c·γ/V. At 300 K, Cv = 2.9223 k per atom and V = 29.925 Å³ per atom, so Cv/V = 1.3483 MPa/K.

| Direction | γ, weighted by heat capacity | Thermal pressure's slope (MPa/K) | α (10⁻⁶/K) |
| --- | --- | --- | --- |
| xx | 1.070 | 1.443 | 16.54 |
| yy | 1.377 | 1.857 | 31.47 |
| zz | 1.010 | 1.362 | 16.54 |
| yz | 0.051 | 0.069 | 7.95 |
| xz | −0.077 | −0.104 | 3.22 |
| xy | −0.001 | −0.001 | −11.29 |

The first three add up to a volume coefficient of 64.5×10⁻⁶/K, and the shears are engineering strains. The tensor's principal values are 12.5, 18.1, 34.0×10⁻⁶/K. Zero-point motion alone swells the static cell by 0.41% in volume. The heat capacity at constant pressure adds T·V·α·C·α, which is 0.0683 k per atom at 300 K.

| T (K) | γ = αBV/Cv | α along a (10⁻⁶/K) | along b | along c | α volume | Volume over the static one (%) | Cp (J/(K mol of atoms)) |
| --- | --- | --- | --- | --- | --- | --- | --- |
| 30 | 1.382 | 5.99 | 14.63 | 7.07 | 26.21 | 0.440 | 7.974 |
| 40 | 1.324 | 8.20 | 18.25 | 10.38 | 34.84 | 0.471 | 11.076 |
| 50 | 1.278 | 9.95 | 20.90 | 12.85 | 41.36 | 0.509 | 13.627 |
| 75 | 1.207 | 12.76 | 24.97 | 16.50 | 51.43 | 0.627 | 17.982 |
| 100 | 1.170 | 14.25 | 27.11 | 18.29 | 56.60 | 0.762 | 20.452 |
| 125 | 1.150 | 15.08 | 28.33 | 19.27 | 59.49 | 0.908 | 21.919 |
| 150 | 1.138 | 15.58 | 29.07 | 19.84 | 61.23 | 1.059 | 22.846 |
| 200 | 1.125 | 16.13 | 29.88 | 20.45 | 63.11 | 1.370 | 23.911 |
| 250 | 1.119 | 16.39 | 30.28 | 20.75 | 64.03 | 1.689 | 24.493 |
| 300 | 1.115 | 16.54 | 30.50 | 20.92 | 64.55 | 2.010 | 24.865 |
| 350 | 1.113 | 16.64 | 30.64 | 21.02 | 64.86 | 2.334 | 25.133 |
| 400 | 1.112 | 16.70 | 30.73 | 21.08 | 65.07 | 2.659 | 25.343 |
| 450 | 1.111 | 16.74 | 30.80 | 21.13 | 65.22 | 2.984 | 25.519 |
| 500 | 1.110 | 16.77 | 30.84 | 21.16 | 65.32 | 3.311 | 25.673 |
| 600 | 1.109 | 16.81 | 30.90 | 21.20 | 65.45 | 3.965 | 25.943 |
| 700 | 1.109 | 16.83 | 30.94 | 21.23 | 65.54 | 4.620 | 26.185 |
| 800 | 1.108 | 16.85 | 30.96 | 21.25 | 65.59 | 5.275 | 26.411 |

Under 30 K the mesh is too coarse for the few modes that count. By 900 K the strain from warming has passed 1.7% in the mean or 3% in one direction, and a theory of first order gives no value.

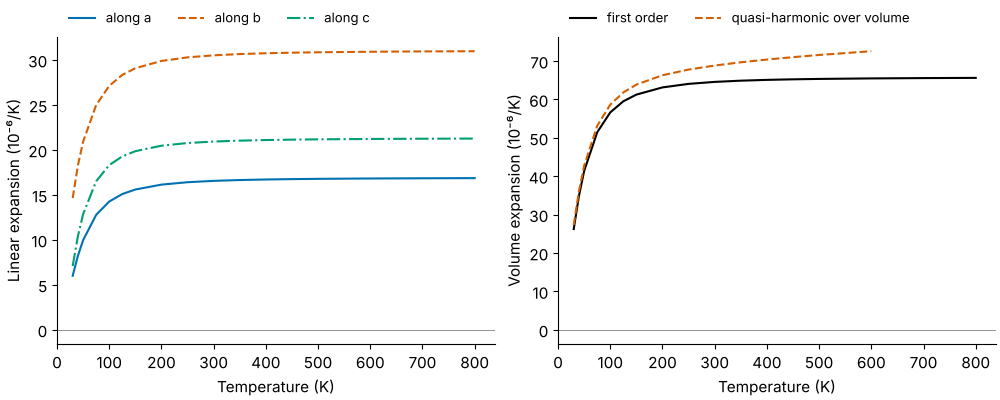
The coefficients of thermal expansion of S556, along the conventional cell's axes to first order (left) and of its volume (right). The first-order curves end before the strain from warming passes 1.7% in the mean or 3% in one direction. The quasi-harmonic curve ends where its least free energy leaves the volumes in the fit, or at 1,000 K.

#### The quasi-harmonic approximation over volume

At each of these volumes the cell's shape and the atoms were relaxed in the static potential, and the phonons were calculated again. Energies are in meV per atom, the static one being measured from the static minimum.

| Change (%) | Volume (Å³/atom) | Static energy | Static pressure (GPa) | Lowest mode (THz) | Mean (THz) | Phonons' free energy at 0 K | 300 K | 600 K | 900 K | In the fit |
| --- | --- | --- | --- | --- | --- | --- | --- | --- | --- | --- |
| −3.5 | 28.877 | 2.96 | 0.951 | 0.08 | 3.208 | 19.90 | −63.33 | −235.80 | −448.49 | yes |
| −2.0 | 29.326 | 0.92 | 0.509 | 0.03 | 3.156 | 19.58 | −64.81 | −238.71 | −452.84 | yes |
| −1.0 | 29.625 | 0.22 | 0.243 | 0.05i | 3.125 | 19.38 | −65.73 | −240.54 | −455.57 | yes |
| 0.0 | 29.925 | 0.00 | 0.000 | 0.08i | 3.095 | 19.20 | −66.61 | −242.26 | −458.14 | yes |
| 1.0 | 30.224 | 0.21 | −0.223 | 0.10i | 3.067 | 19.03 | −67.45 | −243.91 | −460.62 | yes |
| 2.0 | 30.523 | 0.82 | −0.427 | 0.11i | 3.041 | 18.86 | −68.28 | −245.54 | −463.04 | yes |
| 3.5 | 30.972 | 2.40 | −0.695 | 0.13i | 3.003 | 18.63 | −69.53 | −248.00 | −466.71 | yes |
| 5.0 | 31.421 | 4.68 | −0.925 | 0.16i | 2.969 | 18.42 | −70.74 | −250.39 | −470.28 | yes |
| 7.0 | 32.019 | 8.62 | −1.172 | 0.22i | 2.929 | 18.17 | −72.24 | −253.34 | −474.69 | no |
| 9.5 | 32.767 | 14.65 | −1.397 | 0.29i | 2.887 | 17.91 | −73.89 | −256.57 | −479.48 | no |

Modes that are imaginary or under 0.1 THz are left out of the sums, and take their entropy with them. So the fit uses the longest run of volumes round the static one in which a real lowest mode keeps a third of its frequency, the share that is left out changes by under 0.05%, the cell relaxed, and the results lie on smooth curves.

The static energy is fitted by a third-order Birch–Murnaghan curve, which gives the calculated pressures within 0.01 GPa, and the phonons' free energy by a parabola, which misses it at 300 K by at most 0.035 meV per atom. Their sum F is least at the equilibrium volume. There B = V·∂²F/∂V², α = (∂s/∂V)/B with s the entropy, and Cp = Cv + T·V·B·α².

| T (K) | Volume (Å³/atom) | B (GPa) | α volume (10⁻⁶/K) | The same to first order | Cp (J/(K mol of atoms)) |
| --- | --- | --- | --- | --- | --- |
| 0 | 30.0472 | 23.0 | 0.0 | 0.0 | 0.000 |
| 50 | 30.0790 | 22.8 | 42.7 | 41.4 | 13.684 |
| 75 | 30.1153 | 22.6 | 53.1 | 51.4 | 18.032 |
| 100 | 30.1579 | 22.4 | 58.6 | 56.6 | 20.493 |
| 125 | 30.2030 | 22.2 | 61.8 | 59.5 | 21.951 |
| 150 | 30.2507 | 22.0 | 63.8 | 61.2 | 22.870 |
| 200 | 30.3493 | 21.6 | 66.3 | 63.1 | 23.922 |
| 250 | 30.4510 | 21.2 | 67.8 | 64.0 | 24.494 |
| 300 | 30.5553 | 20.8 | 68.8 | 64.5 | 24.858 |
| 350 | 30.6615 | 20.4 | 69.7 | 64.9 | 25.118 |
| 400 | 30.7690 | 20.0 | 70.4 | 65.1 | 25.320 |
| 450 | 30.8777 | 19.7 | 71.0 | 65.2 | 25.488 |
| 500 | 30.9884 | 19.3 | 71.6 | 65.3 | 25.635 |
| 600 | 31.2122 | 18.7 | 72.5 | 65.5 | 25.886 |

By 700 K the least free energy has left the volumes in the fit, and no value is given.

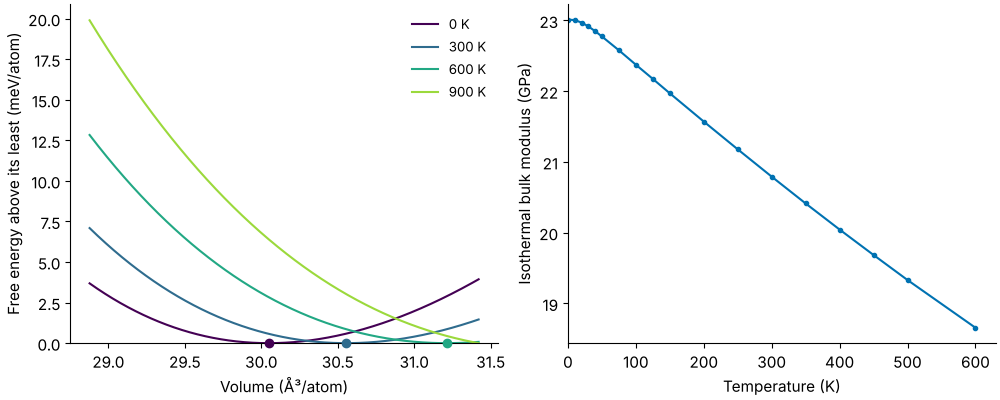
The fitted quasi-harmonic free energy of S556 against volume, each curve measured from its own lowest value, with a dot on each minimum that lies inside the range (left). The bulk modulus is the curvature at the minimum (right).

#### Error bars

The first-order calculation was repeated with a supercell of 120 atoms, a mesh of 6×4×4 and strains of ±1.0%. Its lowest mode is 0.21i THz. At 300 K the two runs give the following.

| Run | α along a (10⁻⁶/K) | along b | along c | α volume | γ = αBV/Cv | Static B (GPa) | Cp (J/(K mol of atoms)) | Entropy (J/(K mol of atoms)) |
| --- | --- | --- | --- | --- | --- | --- | --- | --- |
| Main | 16.54 | 30.50 | 20.92 | 64.55 | 1.12 | 23.30 | 24.87 | 47.02 |
| Repeated | 17.22 | 30.44 | 19.82 | 64.11 | 1.11 | 23.31 | 24.85 | 47.07 |

The fit over volume was repeated without an outer volume.

| Fit | B (GPa) | α volume (10⁻⁶/K) |
| --- | --- | --- |
| All volumes | 20.79 | 68.81 |
| Without the smallest | 20.36 | 70.33 |
| Without the largest | 21.21 | 66.19 |

| Value | Source | Arithmetic | Change |
| --- | --- | --- | --- |
| Volume expansion, first order (10⁻⁶/K) | supercell, mesh and strain | 64.11 − 64.55 | −0.44 |
| Volume expansion, first order (10⁻⁶/K) | the two theories | 68.81 − 64.55 | 4.26 |
| Volume expansion, quasi-harmonic over volume (10⁻⁶/K) | the two theories | 64.55 − 68.81 | −4.26 |
| Volume expansion, quasi-harmonic over volume (10⁻⁶/K) | the fit's range | 66.19 − 68.81 | −2.62 |
| Grüneisen parameter, αBV/Cv | supercell, mesh and strain | 1.11 − 1.12 | −0.01 |
| Grüneisen parameter, αBV/Cv | the two theories | 4.26 × 0.0173, which is BV/Cv in 10⁶ K | 0.07 |
| Cp (J/(K mol of atoms)) | supercell, mesh and strain | 24.85 − 24.87 | −0.02 |
| Cp (J/(K mol of atoms)) | the expansion's bar | 2 × 4.28/64.55 × 0.57, which is Cp − Cv | 0.08 |
| Vibrational entropy (J/(K mol of atoms)) | supercell, mesh and strain | 47.07 − 47.02 | 0.05 |
| Static bulk modulus (GPa) | supercell, mesh and strain | 23.31 − 23.30 | 0.01 |
| Bulk modulus, quasi-harmonic over volume (GPa) | the fit's range | 20.36 − 20.79 | −0.43 |

A value's bar is the root of the sum of the squares of its changes, and at least one in the last place that is printed.

### The polymorph's values

| At 300 K | Value | Error bar | The bar covers |
| --- | --- | --- | --- |
| Volume expansion, first order (10⁻⁶/K) | 64.5 | ±4.3 | supercell, mesh and strain; the two theories |
| Volume expansion, quasi-harmonic over volume (10⁻⁶/K) | 68.8 | ±5.0 | the two theories; the fit's range |
| Grüneisen parameter, αBV/Cv | 1.12 | ±0.07 | supercell, mesh and strain; the two theories |
| Cp (J/(K mol of atoms)) | 24.87 | ±0.08 | supercell, mesh and strain; the expansion's bar |
| Vibrational entropy (J/(K mol of atoms)) | 47.02 | ±0.05 | supercell, mesh and strain |
| Static bulk modulus (GPa) | 23.3 | ±0.1 | supercell, mesh and strain |
| Bulk modulus, quasi-harmonic over volume (GPa) | 20.8 | ±0.4 | the fit's range |
| Cp (J/(g K)) | 0.256 | ±0.001 | supercell, mesh and strain; the expansion's bar |
| Debye temperature of the hot limit, from the mean square frequency (K) | 219 | not calculated | nothing |

The linear expansion of S556 at 300 K, to first order and in 10⁻⁶/K, is:

| Run | Along a | Along b | Along c | Least principal value | Middle | Greatest |
| --- | --- | --- | --- | --- | --- | --- |
| Main | 16.5 | 30.5 | 20.9 | 12.5 | 18.1 | 34.0 |
| Repeated with other settings | 17.2 | 30.4 | 19.8 | 12.6 | 17.0 | 34.5 |

As a test, six supercells were drawn from the harmonic phonons' own distribution of displacements, with zero-point motion. This is the rms force that the harmonic constants miss in them, as a share of the whole, at the first of 100, 300 and 600 K where it passes 40%. A large share need not shift an element's mean frequency much.

| T (K) | All atoms of S556 | Zn | Br | La | Ce | Pb |
| --- | --- | --- | --- | --- | --- | --- |
| 300 | 39% | 43% | 36% | 36% | 59% | 41% |
| 600 | 44% | 45% | 44% | 43% | 46% | 50% |

No bar covers anharmonicity beyond the quasi-harmonic level or the functional's error. With the force constants interpolated between the supercell's own wave vectors, S556 has imaginary modes down to 0.14i THz, which are left out of any sum that meets them. At q = (0, 0, 1/4) in the conventional cell's reciprocal axes, interpolation gives 0.14i THz, and a supercell that holds that wave vector gives 0.21 THz. So that mode is an artefact of the interpolation. The potential has no spins, so magnetic order, its heat capacity and its coupling to the lattice are left out. In S556 44% of the rms force at 600 K isn't harmonic, so its values at that temperature and above are rough. For Ce in S556 59% of the rms force isn't harmonic at 300 K, so that element's motion is rough from there. No separate long-range electric term is added to the phonons, so the splitting of longitudinal from transverse optical modes is missing at Γ and rough near it. Values above room temperature assume that the phase survives.

The route over volume fits a parabola to the phonons' free energy and entropy. On the same volumes, other polynomials give:

| T (K) | Fit | Volume expansion (10⁻⁶/K) | Bulk modulus (GPa) |
| --- | --- | --- | --- |
| 600 | Parabola, as above | 72.5 | 18.7 |
| 600 | Cubic | 102.4 | 14.0 |
| 600 | Quartic | 86.3 | 16.4 |

So these quasi-harmonic values hang on the fit's order, which no bar covers. The higher orders also follow the noise more, so they don't replace the parabola's.

## Thermal conductivity of the lattice of polymorph S556

The phonons here are calculated in the learned interatomic potential that was used for the structure search.

Phonons carry heat in two ways. Each mode travels as a particle until it is scattered, which gives κ = Σ c·v·v·τ/V from its heat capacity c, group velocity v and lifetime τ. Where branches lie closer together than their widths, heat also passes between them like a wave. That second part, the coherence, comes from the terms of the Green–Kubo formula that join two different branches at one wave vector, each weighted by a Lorentzian of their difference in frequency with the sum of their widths. It is negligible in simple crystals, but its share grows with temperature, and it can dominate in large or soft cells. Both need the modes' widths, and so the cubic part of the energy.

### Polymorph S556

The structure (60 atoms in the primitive cell) is at rest in the potential, and its harmonic constants come from a supercell of 300 atoms.

#### How anharmonic it is

Six supercells were drawn at each temperature from the harmonic phonons' own distribution of displacements, with zero-point motion and without modes under 0.3 THz. The measure is the rms of the force that the harmonic constants miss, over the rms of the whole force. Perturbation theory is taken here to be rough where that passes 0.4.

| T (K) | All atoms | Zn | Br | La | Ce | Pb |
| --- | --- | --- | --- | --- | --- | --- |
| 100 | 0.206 | 0.226 | 0.194 | 0.208 | 0.204 | 0.243 |
| 300 | 0.393 | 0.425 | 0.362 | 0.362 | 0.591 | 0.412 |
| 600 | 0.444 | 0.451 | 0.435 | 0.425 | 0.459 | 0.504 |

#### Third-order force constants

Each atom of the primitive cell was moved by ±0.03 Å along each axis, together with each atom within 7.03 Å of it, in a supercell of 120 atoms. That took 107,568 supercells. From the force F on a third atom, Φ = −[F(+,+) − F(+,−) − F(−,+) + F(−,−)]/(4h²), where h is the step. The constants were kept for the 79,908 ordered sets of three atoms, the first in the primitive cell, that all lie within that range of one another. They should not depend on the order of the three, and averaging over the orders changed them by 1.71%. They should also sum to zero over any one atom, since moving the whole crystal costs nothing. The cut-off breaks that rule slightly, and restoring it changed them by 1.41%.

#### Widths

A mode decays into two others, or merges with one, at a rate given by the golden rule, and its width is that rate over 2π. The sum runs over a mesh of 60 wave vectors, of which 31 are distinct, with tetrahedra for the conservation of energy. Natural isotopes add a width that doesn't depend on temperature. Widths here are full widths in THz, and a lifetime is τ = 1/(2π × width). These are the optical modes at Γ. The rule fails for a mode that is wider than its frequency, and overstates the isotopes' width in a flat branch. No separate long-range electric term is added to the phonons, so the splitting of longitudinal from transverse optical modes is missing at Γ and rough near it.

| Mode | THz | Width at 100 K | 300 K | 600 K | From isotopes | Lifetime at 300 K (ps) |
| --- | --- | --- | --- | --- | --- | --- |
| 4 | 0.67 | 0.0168 | 0.0535 | 0.1076 | 0.0000 | 2.97 |
| 5 | 0.68 | 0.0235 | 0.0744 | 0.1497 | 0.0000 | 2.14 |
| 6 | 0.70 | 0.0261 | 0.0820 | 0.1648 | 0.0000 | 1.94 |
| 7 | 0.79 | 0.0228 | 0.0718 | 0.1444 | 0.0000 | 2.22 |
| 8 | 0.80 | 0.0342 | 0.1079 | 0.2170 | 0.0000 | 1.47 |
| 9 | 0.84 | 0.0200 | 0.0638 | 0.1283 | 0.0000 | 2.49 |
| 10 | 0.88 | 0.0304 | 0.0961 | 0.1933 | 0.0000 | 1.65 |
| 11 | 0.92 | 0.0221 | 0.0705 | 0.1418 | 0.0000 | 2.26 |
| 12 | 0.93 | 0.0203 | 0.0656 | 0.1324 | 0.0000 | 2.42 |
| 13 | 1.01 | 0.0144 | 0.0461 | 0.0929 | 0.0000 | 3.45 |
| 14 | 1.03 | 0.0170 | 0.0547 | 0.1102 | 0.0001 | 2.91 |
| 15 | 1.04 | 0.0191 | 0.0616 | 0.1241 | 0.0001 | 2.58 |
| 16 | 1.06 | 0.0244 | 0.0781 | 0.1574 | 0.0001 | 2.03 |
| 17 | 1.08 | 0.0207 | 0.0663 | 0.1335 | 0.0001 | 2.40 |
| 18 | 1.12 | 0.0191 | 0.0614 | 0.1236 | 0.0001 | 2.59 |
| 19 | 1.13 | 0.0278 | 0.0886 | 0.1782 | 0.0001 | 1.79 |
| 20 | 1.14 | 0.0198 | 0.0640 | 0.1291 | 0.0001 | 2.48 |
| 21 | 1.15 | 0.0174 | 0.0562 | 0.1132 | 0.0002 | 2.83 |
| 22 | 1.18 | 0.0235 | 0.0759 | 0.1529 | 0.0001 | 2.10 |
| 23 | 1.23 | 0.0222 | 0.0715 | 0.1441 | 0.0002 | 2.22 |
| 24 | 1.23 | 0.0215 | 0.0695 | 0.1401 | 0.0002 | 2.29 |
| 25 | 1.24 | 0.0277 | 0.0873 | 0.1755 | 0.0001 | 1.82 |
| 26 | 1.26 | 0.0251 | 0.0807 | 0.1625 | 0.0002 | 1.97 |
| 27 | 1.29 | 0.0220 | 0.0708 | 0.1426 | 0.0002 | 2.24 |
| 28 | 1.32 | 0.0210 | 0.0679 | 0.1369 | 0.0000 | 2.34 |
| 29 | 1.34 | 0.0259 | 0.0824 | 0.1658 | 0.0001 | 1.93 |
| 30 | 1.38 | 0.0294 | 0.0933 | 0.1878 | 0.0002 | 1.70 |
| 31 | 1.39 | 0.0217 | 0.0692 | 0.1394 | 0.0002 | 2.29 |
| 32 | 1.40 | 0.0254 | 0.0812 | 0.1634 | 0.0002 | 1.96 |
| 33 | 1.42 | 0.0410 | 0.1296 | 0.2606 | 0.0003 | 1.23 |
| 34 | 1.45 | 0.0245 | 0.0779 | 0.1567 | 0.0002 | 2.04 |
| 35 | 1.49 | 0.0302 | 0.0956 | 0.1924 | 0.0002 | 1.66 |
| 36 | 1.52 | 0.0447 | 0.1385 | 0.2780 | 0.0002 | 1.15 |
| 37 | 1.53 | 0.0306 | 0.0974 | 0.1959 | 0.0003 | 1.63 |
| 38 | 1.55 | 0.0282 | 0.0900 | 0.1812 | 0.0001 | 1.77 |
| 39 | 1.56 | 0.0306 | 0.0971 | 0.1953 | 0.0006 | 1.63 |
| 40 | 1.59 | 0.0266 | 0.0841 | 0.1690 | 0.0004 | 1.89 |
| 41 | 1.61 | 0.0377 | 0.1183 | 0.2377 | 0.0003 | 1.34 |
| 42 | 1.64 | 0.0321 | 0.1008 | 0.2024 | 0.0005 | 1.57 |
| 43 | 1.65 | 0.0293 | 0.0941 | 0.1896 | 0.0002 | 1.69 |
| 44 | 1.68 | 0.0345 | 0.1091 | 0.2196 | 0.0007 | 1.45 |
| 45 | 1.70 | 0.0274 | 0.0870 | 0.1751 | 0.0006 | 1.82 |
| 46 | 1.74 | 0.0268 | 0.0859 | 0.1731 | 0.0003 | 1.85 |
| 47 | 1.76 | 0.0292 | 0.0925 | 0.1861 | 0.0001 | 1.72 |
| 48 | 1.77 | 0.0285 | 0.0899 | 0.1808 | 0.0005 | 1.76 |
| 49 | 1.81 | 0.0452 | 0.1412 | 0.2837 | 0.0002 | 1.13 |
| 50 | 1.83 | 0.0300 | 0.0947 | 0.1904 | 0.0003 | 1.68 |
| 51 | 1.86 | 0.0317 | 0.1004 | 0.2021 | 0.0003 | 1.58 |
| 52 | 1.86 | 0.0281 | 0.0898 | 0.1807 | 0.0002 | 1.77 |
| 53 | 1.88 | 0.0378 | 0.1184 | 0.2378 | 0.0002 | 1.34 |
| 54 | 1.89 | 0.0318 | 0.1008 | 0.2028 | 0.0009 | 1.56 |
| 55 | 1.93 | 0.0505 | 0.1568 | 0.3149 | 0.0001 | 1.01 |
| 56 | 1.95 | 0.0309 | 0.0971 | 0.1953 | 0.0003 | 1.63 |
| 57 | 1.96 | 0.0380 | 0.1212 | 0.2440 | 0.0004 | 1.31 |
| 58 | 1.98 | 0.0304 | 0.0960 | 0.1930 | 0.0009 | 1.64 |
| 59 | 2.00 | 0.0412 | 0.1285 | 0.2581 | 0.0007 | 1.23 |
| 60 | 2.01 | 0.0391 | 0.1218 | 0.2446 | 0.0004 | 1.30 |
| 61 | 2.04 | 0.0362 | 0.1135 | 0.2280 | 0.0007 | 1.39 |
| 62 | 2.06 | 0.0379 | 0.1194 | 0.2400 | 0.0004 | 1.33 |
| 63 | 2.07 | 0.0362 | 0.1138 | 0.2286 | 0.0008 | 1.39 |
| 64 | 2.11 | 0.0333 | 0.1050 | 0.2112 | 0.0006 | 1.51 |
| 65 | 2.14 | 0.0437 | 0.1352 | 0.2714 | 0.0011 | 1.17 |
| 66 | 2.15 | 0.0444 | 0.1378 | 0.2766 | 0.0003 | 1.15 |
| 67 | 2.18 | 0.0392 | 0.1219 | 0.2447 | 0.0005 | 1.30 |
| 68 | 2.21 | 0.0558 | 0.1727 | 0.3467 | 0.0004 | 0.919 |
| 69 | 2.25 | 0.0405 | 0.1273 | 0.2558 | 0.0016 | 1.23 |
| 70 | 2.28 | 0.0445 | 0.1382 | 0.2774 | 0.0006 | 1.15 |
| 71 | 2.29 | 0.0407 | 0.1263 | 0.2536 | 0.0009 | 1.25 |
| 72 | 2.31 | 0.0456 | 0.1416 | 0.2843 | 0.0013 | 1.11 |
| 73 | 2.34 | 0.0580 | 0.1793 | 0.3598 | 0.0014 | 0.881 |
| 74 | 2.35 | 0.0457 | 0.1416 | 0.2843 | 0.0005 | 1.12 |
| 75 | 2.37 | 0.0555 | 0.1716 | 0.3443 | 0.0002 | 0.927 |
| 76 | 2.39 | 0.0476 | 0.1480 | 0.2973 | 0.0006 | 1.07 |
| 77 | 2.41 | 0.0339 | 0.1056 | 0.2120 | 0.0008 | 1.50 |
| 78 | 2.44 | 0.0445 | 0.1378 | 0.2765 | 0.0010 | 1.15 |
| 79 | 2.47 | 0.0573 | 0.1777 | 0.3566 | 0.0002 | 0.895 |
| 80 | 2.51 | 0.0506 | 0.1564 | 0.3138 | 0.0020 | 1.00 |
| 81 | 2.53 | 0.0531 | 0.1628 | 0.3265 | 0.0017 | 0.968 |
| 82 | 2.54 | 0.0463 | 0.1435 | 0.2880 | 0.0007 | 1.10 |
| 83 | 2.56 | 0.0455 | 0.1421 | 0.2855 | 0.0011 | 1.11 |
| 84 | 2.60 | 0.0522 | 0.1606 | 0.3221 | 0.0017 | 0.981 |
| 85 | 2.63 | 0.0531 | 0.1635 | 0.3280 | 0.0010 | 0.967 |
| 86 | 2.65 | 0.0545 | 0.1673 | 0.3354 | 0.0017 | 0.942 |
| 87 | 2.67 | 0.0533 | 0.1636 | 0.3280 | 0.0001 | 0.972 |
| 88 | 2.70 | 0.0527 | 0.1622 | 0.3254 | 0.0013 | 0.974 |
| 89 | 2.74 | 0.0523 | 0.1616 | 0.3243 | 0.0010 | 0.978 |
| 90 | 2.77 | 0.0589 | 0.1817 | 0.3645 | 0.0006 | 0.873 |
| 91 | 2.78 | 0.0596 | 0.1828 | 0.3666 | 0.0016 | 0.863 |
| 92 | 2.80 | 0.0553 | 0.1697 | 0.3402 | 0.0007 | 0.934 |
| 93 | 2.85 | 0.0596 | 0.1833 | 0.3677 | 0.0015 | 0.861 |
| 94 | 2.87 | 0.0641 | 0.1961 | 0.3931 | 0.0009 | 0.808 |
| 95 | 2.89 | 0.0575 | 0.1749 | 0.3504 | 0.0015 | 0.902 |
| 96 | 2.91 | 0.0641 | 0.1956 | 0.3920 | 0.0025 | 0.804 |
| 97 | 2.92 | 0.0549 | 0.1684 | 0.3376 | 0.0008 | 0.940 |
| 98 | 2.93 | 0.0615 | 0.1867 | 0.3741 | 0.0014 | 0.846 |
| 99 | 2.98 | 0.0623 | 0.1908 | 0.3825 | 0.0011 | 0.830 |
| 100 | 2.99 | 0.0627 | 0.1923 | 0.3857 | 0.0006 | 0.825 |
| 101 | 3.04 | 0.0695 | 0.2103 | 0.4212 | 0.0012 | 0.752 |
| 102 | 3.08 | 0.0668 | 0.2030 | 0.4068 | 0.0015 | 0.778 |
| 103 | 3.11 | 0.0713 | 0.2150 | 0.4305 | 0.0022 | 0.733 |
| 104 | 3.12 | 0.0681 | 0.2057 | 0.4119 | 0.0005 | 0.772 |
| 105 | 3.17 | 0.0520 | 0.1597 | 0.3202 | 0.0027 | 0.980 |
| 106 | 3.19 | 0.0723 | 0.2194 | 0.4394 | 0.0006 | 0.724 |
| 107 | 3.24 | 0.0587 | 0.1787 | 0.3581 | 0.0029 | 0.877 |
| 108 | 3.27 | 0.0653 | 0.1983 | 0.3973 | 0.0013 | 0.797 |
| 109 | 3.31 | 0.0628 | 0.1895 | 0.3793 | 0.0022 | 0.830 |
| 110 | 3.32 | 0.0773 | 0.2328 | 0.4660 | 0.0009 | 0.681 |
| 111 | 3.36 | 0.0669 | 0.2020 | 0.4045 | 0.0004 | 0.786 |
| 112 | 3.38 | 0.0657 | 0.1971 | 0.3944 | 0.0018 | 0.800 |
| 113 | 3.42 | 0.0664 | 0.1999 | 0.4002 | 0.0035 | 0.782 |
| 114 | 3.44 | 0.0644 | 0.1934 | 0.3870 | 0.0000 | 0.823 |
| 115 | 3.48 | 0.0578 | 0.1748 | 0.3500 | 0.0040 | 0.890 |
| 116 | 3.55 | 0.0647 | 0.1950 | 0.3904 | 0.0000 | 0.816 |
| 117 | 3.57 | 0.0615 | 0.1847 | 0.3695 | 0.0084 | 0.824 |
| 118 | 3.60 | 0.0644 | 0.1927 | 0.3855 | 0.0027 | 0.814 |
| 119 | 3.64 | 0.0575 | 0.1724 | 0.3449 | 0.0025 | 0.910 |
| 120 | 3.71 | 0.0735 | 0.2166 | 0.4325 | 0.0037 | 0.722 |
| 121 | 3.75 | 0.0645 | 0.1919 | 0.3837 | 0.0039 | 0.813 |
| 122 | 3.77 | 0.0685 | 0.2037 | 0.4073 | 0.0029 | 0.770 |
| 123 | 3.78 | 0.0599 | 0.1787 | 0.3574 | 0.0025 | 0.878 |
| 124 | 3.81 | 0.0644 | 0.1929 | 0.3858 | 0.0017 | 0.818 |
| 125 | 3.83 | 0.0717 | 0.2125 | 0.4245 | 0.0011 | 0.745 |
| 126 | 3.94 | 0.0535 | 0.1593 | 0.3185 | 0.0017 | 0.989 |
| 127 | 3.96 | 0.0677 | 0.1998 | 0.3990 | 0.0016 | 0.790 |
| 128 | 3.98 | 0.0685 | 0.2007 | 0.4006 | 0.0014 | 0.787 |
| 129 | 4.01 | 0.0716 | 0.2098 | 0.4188 | 0.0013 | 0.754 |
| 130 | 4.05 | 0.0712 | 0.2089 | 0.4170 | 0.0037 | 0.749 |
| 131 | 4.06 | 0.0689 | 0.2019 | 0.4031 | 0.0017 | 0.782 |
| 132 | 4.16 | 0.0611 | 0.1783 | 0.3557 | 0.0005 | 0.890 |
| 133 | 4.19 | 0.0759 | 0.2207 | 0.4403 | 0.0009 | 0.718 |
| 134 | 4.21 | 0.0724 | 0.2105 | 0.4198 | 0.0027 | 0.746 |
| 135 | 4.23 | 0.0761 | 0.2219 | 0.4428 | 0.0002 | 0.716 |
| 136 | 4.28 | 0.0644 | 0.1870 | 0.3729 | 0.0017 | 0.843 |
| 137 | 4.30 | 0.0647 | 0.1880 | 0.3749 | 0.0015 | 0.840 |
| 138 | 4.37 | 0.0684 | 0.1991 | 0.3971 | 0.0027 | 0.789 |
| 139 | 4.39 | 0.0613 | 0.1765 | 0.3517 | 0.0009 | 0.897 |
| 140 | 4.41 | 0.0818 | 0.2369 | 0.4724 | 0.0030 | 0.663 |
| 141 | 4.45 | 0.0663 | 0.1932 | 0.3855 | 0.0015 | 0.817 |
| 142 | 4.49 | 0.0654 | 0.1891 | 0.3770 | 0.0022 | 0.832 |
| 143 | 4.55 | 0.0713 | 0.2045 | 0.4072 | 0.0007 | 0.775 |
| 144 | 4.58 | 0.0921 | 0.2791 | 0.5592 | 0.0039 | 0.562 |
| 145 | 4.61 | 0.0614 | 0.1763 | 0.3511 | 0.0020 | 0.893 |
| 146 | 4.65 | 0.0839 | 0.2508 | 0.5018 | 0.0045 | 0.623 |
| 147 | 4.73 | 0.0889 | 0.2618 | 0.5229 | 0.0046 | 0.598 |
| 148 | 4.75 | 0.0844 | 0.2486 | 0.4967 | 0.0029 | 0.633 |
| 149 | 4.78 | 0.0663 | 0.1908 | 0.3801 | 0.0012 | 0.829 |
| 150 | 4.85 | 0.0591 | 0.1681 | 0.3345 | 0.0039 | 0.925 |
| 151 | 4.87 | 0.0720 | 0.2106 | 0.4203 | 0.0019 | 0.749 |
| 152 | 4.90 | 0.0648 | 0.1843 | 0.3668 | 0.0023 | 0.853 |
| 153 | 4.93 | 0.0742 | 0.2176 | 0.4345 | 0.0031 | 0.721 |
| 154 | 5.00 | 0.0660 | 0.1915 | 0.3820 | 0.0005 | 0.829 |
| 155 | 5.06 | 0.0649 | 0.1825 | 0.3627 | 0.0019 | 0.863 |
| 156 | 5.09 | 0.0676 | 0.1954 | 0.3895 | 0.0023 | 0.805 |
| 157 | 5.16 | 0.0741 | 0.2131 | 0.4245 | 0.0030 | 0.737 |
| 158 | 5.19 | 0.0699 | 0.2042 | 0.4076 | 0.0054 | 0.760 |
| 159 | 5.24 | 0.0790 | 0.2250 | 0.4478 | 0.0030 | 0.698 |
| 160 | 5.27 | 0.0733 | 0.2055 | 0.4084 | 0.0011 | 0.770 |
| 161 | 5.35 | 0.0654 | 0.1875 | 0.3736 | 0.0096 | 0.807 |
| 162 | 5.40 | 0.0915 | 0.2768 | 0.5547 | 0.0090 | 0.557 |
| 163 | 5.48 | 0.0728 | 0.2111 | 0.4211 | 0.0063 | 0.732 |
| 164 | 5.63 | 0.0713 | 0.2073 | 0.4134 | 0.0161 | 0.712 |
| 165 | 5.69 | 0.0878 | 0.2621 | 0.5244 | 0.0003 | 0.606 |
| 166 | 5.81 | 0.0610 | 0.1732 | 0.3445 | 0.0237 | 0.808 |
| 167 | 5.94 | 0.0769 | 0.2348 | 0.4709 | 0.0000 | 0.678 |
| 168 | 6.06 | 0.1102 | 0.3350 | 0.6715 | 0.0235 | 0.444 |
| 169 | 6.11 | 0.0999 | 0.2967 | 0.5933 | 0.0390 | 0.474 |
| 170 | 6.13 | 0.0676 | 0.1903 | 0.3783 | 0.0190 | 0.760 |
| 171 | 6.31 | 0.0959 | 0.2775 | 0.5533 | 0.0464 | 0.491 |
| 172 | 6.37 | 0.1427 | 0.4053 | 0.8063 | 0.0303 | 0.365 |
| 173 | 6.45 | 0.1480 | 0.4104 | 0.8144 | 0.0568 | 0.341 |
| 174 | 6.84 | 0.0646 | 0.1740 | 0.3441 | 0.1919 | 0.435 |
| 175 | 6.95 | 0.0839 | 0.2206 | 0.4350 | 0.0000 | 0.721 |
| 176 | 7.14 | 0.0516 | 0.1367 | 0.2697 | the rule fails | none |
| 177 | 7.31 | 0.1407 | 0.3740 | 0.7382 | 0.2591 | 0.251 |
| 178 | 7.33 | 0.1489 | 0.3994 | 0.7891 | the rule fails | none |
| 179 | 7.56 | 0.1280 | 0.3359 | 0.6620 | 0.0000 | 0.474 |
| 180 | 7.62 | 0.0692 | 0.1797 | 0.3538 | 0.0123 | 0.829 |

Over the whole mesh at 300 K, with the branches numbered by frequency and the means weighted by heat capacity:

| Branch | Mean THz | Heat capacity (kJ/(m³ K)) | Mean speed (km/s) | Mean width (THz) | Particle conductivity (mW/(m K)) |
| --- | --- | --- | --- | --- | --- |
| 1 | 0.46 | 7.3 | 1.047 | 0.0524 | 19.3 |
| 2 | 0.52 | 7.6 | 0.948 | 0.0432 | 22.7 |
| 3 | 0.60 | 7.6 | 0.642 | 0.0594 | 6.2 |
| 4 | 0.67 | 7.7 | 0.568 | 0.0555 | 4.5 |
| 5 | 0.72 | 7.7 | 0.392 | 0.0651 | 1.4 |
| 6 | 0.76 | 7.7 | 0.346 | 0.0650 | 1.4 |
| 7 | 0.80 | 7.7 | 0.299 | 0.0629 | 0.8 |
| 8 | 0.83 | 7.7 | 0.268 | 0.0717 | 0.6 |
| 9 | 0.86 | 7.7 | 0.263 | 0.0715 | 0.5 |
| 10 | 0.90 | 7.7 | 0.240 | 0.0677 | 0.4 |
| 11 | 0.93 | 7.7 | 0.212 | 0.0671 | 0.4 |
| 12 | 0.96 | 7.7 | 0.223 | 0.0659 | 0.4 |
| 13 | 0.99 | 7.7 | 0.211 | 0.0631 | 0.4 |
| 14 | 1.02 | 7.7 | 0.200 | 0.0661 | 0.3 |
| 15 | 1.05 | 7.7 | 0.157 | 0.0633 | 0.2 |
| 16 | 1.07 | 7.7 | 0.170 | 0.0684 | 0.2 |
| 17 | 1.09 | 7.7 | 0.166 | 0.0669 | 0.2 |
| 18 | 1.11 | 7.7 | 0.165 | 0.0683 | 0.2 |
| 19 | 1.13 | 7.7 | 0.142 | 0.0714 | 0.1 |
| 20 | 1.15 | 7.7 | 0.148 | 0.0694 | 0.2 |
| 21 | 1.18 | 7.7 | 0.180 | 0.0717 | 0.2 |
| 22 | 1.20 | 7.7 | 0.185 | 0.0731 | 0.2 |
| 23 | 1.22 | 7.7 | 0.169 | 0.0724 | 0.2 |
| 24 | 1.24 | 7.7 | 0.154 | 0.0765 | 0.2 |
| 25 | 1.26 | 7.7 | 0.135 | 0.0804 | 0.1 |
| 26 | 1.29 | 7.7 | 0.157 | 0.0709 | 0.2 |
| 27 | 1.31 | 7.7 | 0.144 | 0.0738 | 0.1 |
| 28 | 1.33 | 7.7 | 0.134 | 0.0793 | 0.1 |
| 29 | 1.35 | 7.7 | 0.131 | 0.0784 | 0.1 |
| 30 | 1.38 | 7.7 | 0.166 | 0.0836 | 0.2 |
| 31 | 1.40 | 7.7 | 0.145 | 0.0807 | 0.1 |
| 32 | 1.43 | 7.7 | 0.164 | 0.0883 | 0.1 |
| 33 | 1.45 | 7.7 | 0.155 | 0.0940 | 0.1 |
| 34 | 1.47 | 7.7 | 0.135 | 0.0939 | 0.1 |
| 35 | 1.49 | 7.7 | 0.151 | 0.0996 | 0.1 |
| 36 | 1.51 | 7.7 | 0.155 | 0.0989 | 0.1 |
| 37 | 1.54 | 7.7 | 0.149 | 0.1007 | 0.1 |
| 38 | 1.56 | 7.6 | 0.136 | 0.0909 | 0.1 |
| 39 | 1.58 | 7.6 | 0.134 | 0.0944 | 0.1 |
| 40 | 1.60 | 7.6 | 0.129 | 0.0981 | 0.1 |
| 41 | 1.62 | 7.6 | 0.146 | 0.0993 | 0.1 |
| 42 | 1.64 | 7.6 | 0.136 | 0.0993 | 0.1 |
| 43 | 1.66 | 7.6 | 0.123 | 0.1017 | 0.1 |
| 44 | 1.68 | 7.6 | 0.144 | 0.1002 | 0.1 |
| 45 | 1.70 | 7.6 | 0.133 | 0.1035 | 0.1 |
| 46 | 1.72 | 7.6 | 0.132 | 0.1004 | 0.1 |
| 47 | 1.75 | 7.6 | 0.124 | 0.1030 | 0.1 |
| 48 | 1.77 | 7.6 | 0.160 | 0.1049 | 0.1 |
| 49 | 1.79 | 7.6 | 0.135 | 0.1072 | 0.1 |
| 50 | 1.82 | 7.6 | 0.119 | 0.1127 | 0.1 |
| 51 | 1.83 | 7.6 | 0.121 | 0.1113 | 0.1 |
| 52 | 1.85 | 7.6 | 0.126 | 0.1125 | 0.1 |
| 53 | 1.87 | 7.6 | 0.129 | 0.1085 | 0.1 |
| 54 | 1.89 | 7.6 | 0.125 | 0.1115 | 0.1 |
| 55 | 1.91 | 7.6 | 0.133 | 0.1141 | 0.1 |
| 56 | 1.93 | 7.6 | 0.119 | 0.1077 | 0.1 |
| 57 | 1.96 | 7.6 | 0.145 | 0.1123 | 0.1 |
| 58 | 1.98 | 7.6 | 0.105 | 0.1169 | 0.0 |
| 59 | 2.00 | 7.6 | 0.149 | 0.1206 | 0.1 |
| 60 | 2.03 | 7.6 | 0.151 | 0.1130 | 0.1 |
| 61 | 2.05 | 7.6 | 0.128 | 0.1171 | 0.1 |
| 62 | 2.07 | 7.6 | 0.105 | 0.1163 | 0.0 |
| 63 | 2.09 | 7.6 | 0.121 | 0.1180 | 0.1 |
| 64 | 2.11 | 7.6 | 0.147 | 0.1182 | 0.1 |
| 65 | 2.14 | 7.6 | 0.100 | 0.1207 | 0.0 |
| 66 | 2.16 | 7.6 | 0.106 | 0.1237 | 0.0 |
| 67 | 2.19 | 7.6 | 0.114 | 0.1272 | 0.1 |
| 68 | 2.22 | 7.6 | 0.123 | 0.1345 | 0.1 |
| 69 | 2.25 | 7.6 | 0.128 | 0.1364 | 0.1 |
| 70 | 2.27 | 7.6 | 0.117 | 0.1332 | 0.1 |
| 71 | 2.30 | 7.6 | 0.130 | 0.1373 | 0.1 |
| 72 | 2.32 | 7.6 | 0.118 | 0.1386 | 0.1 |
| 73 | 2.33 | 7.6 | 0.119 | 0.1401 | 0.0 |
| 74 | 2.36 | 7.6 | 0.108 | 0.1490 | 0.0 |
| 75 | 2.38 | 7.6 | 0.127 | 0.1522 | 0.1 |
| 76 | 2.41 | 7.6 | 0.134 | 0.1539 | 0.1 |
| 77 | 2.43 | 7.6 | 0.119 | 0.1543 | 0.0 |
| 78 | 2.46 | 7.6 | 0.133 | 0.1530 | 0.1 |
| 79 | 2.48 | 7.6 | 0.099 | 0.1588 | 0.0 |
| 80 | 2.50 | 7.6 | 0.101 | 0.1606 | 0.0 |
| 81 | 2.53 | 7.6 | 0.124 | 0.1622 | 0.0 |
| 82 | 2.56 | 7.6 | 0.117 | 0.1586 | 0.0 |
| 83 | 2.58 | 7.6 | 0.116 | 0.1592 | 0.0 |
| 84 | 2.61 | 7.6 | 0.115 | 0.1620 | 0.0 |
| 85 | 2.63 | 7.6 | 0.112 | 0.1642 | 0.0 |
| 86 | 2.65 | 7.6 | 0.121 | 0.1673 | 0.0 |
| 87 | 2.68 | 7.6 | 0.124 | 0.1684 | 0.0 |
| 88 | 2.71 | 7.6 | 0.123 | 0.1691 | 0.0 |
| 89 | 2.74 | 7.6 | 0.136 | 0.1704 | 0.1 |
| 90 | 2.77 | 7.6 | 0.159 | 0.1732 | 0.1 |
| 91 | 2.79 | 7.6 | 0.167 | 0.1771 | 0.1 |
| 92 | 2.82 | 7.6 | 0.136 | 0.1719 | 0.1 |
| 93 | 2.85 | 7.6 | 0.116 | 0.1725 | 0.0 |
| 94 | 2.88 | 7.6 | 0.124 | 0.1789 | 0.0 |
| 95 | 2.90 | 7.6 | 0.131 | 0.1826 | 0.0 |
| 96 | 2.92 | 7.6 | 0.137 | 0.1861 | 0.0 |
| 97 | 2.95 | 7.5 | 0.160 | 0.1879 | 0.1 |
| 98 | 2.97 | 7.5 | 0.146 | 0.1916 | 0.1 |
| 99 | 3.01 | 7.5 | 0.156 | 0.1907 | 0.1 |
| 100 | 3.03 | 7.5 | 0.151 | 0.1977 | 0.1 |
| 101 | 3.05 | 7.5 | 0.117 | 0.2026 | 0.0 |
| 102 | 3.09 | 7.5 | 0.137 | 0.1990 | 0.0 |
| 103 | 3.11 | 7.5 | 0.144 | 0.2069 | 0.0 |
| 104 | 3.14 | 7.5 | 0.142 | 0.2074 | 0.0 |
| 105 | 3.17 | 7.5 | 0.112 | 0.1988 | 0.0 |
| 106 | 3.20 | 7.5 | 0.128 | 0.1995 | 0.0 |
| 107 | 3.23 | 7.5 | 0.146 | 0.2011 | 0.1 |
| 108 | 3.26 | 7.5 | 0.137 | 0.1941 | 0.0 |
| 109 | 3.29 | 7.5 | 0.147 | 0.1980 | 0.1 |
| 110 | 3.32 | 7.5 | 0.141 | 0.2026 | 0.0 |
| 111 | 3.35 | 7.5 | 0.146 | 0.1973 | 0.0 |
| 112 | 3.38 | 7.5 | 0.141 | 0.2019 | 0.0 |
| 113 | 3.42 | 7.5 | 0.132 | 0.1975 | 0.0 |
| 114 | 3.46 | 7.5 | 0.132 | 0.1992 | 0.0 |
| 115 | 3.48 | 7.5 | 0.115 | 0.1954 | 0.0 |
| 116 | 3.53 | 7.5 | 0.146 | 0.1963 | 0.1 |
| 117 | 3.57 | 7.5 | 0.094 | 0.1925 | 0.0 |
| 118 | 3.61 | 7.5 | 0.139 | 0.1893 | 0.1 |
| 119 | 3.64 | 7.5 | 0.156 | 0.1918 | 0.1 |
| 120 | 3.68 | 7.5 | 0.135 | 0.2113 | 0.0 |
| 121 | 3.72 | 7.5 | 0.129 | 0.2067 | 0.0 |
| 122 | 3.75 | 7.5 | 0.148 | 0.2056 | 0.0 |
| 123 | 3.78 | 7.5 | 0.147 | 0.2007 | 0.0 |
| 124 | 3.82 | 7.5 | 0.133 | 0.1978 | 0.0 |
| 125 | 3.85 | 7.5 | 0.087 | 0.1995 | 0.0 |
| 126 | 3.90 | 7.4 | 0.159 | 0.2011 | 0.1 |
| 127 | 3.94 | 7.4 | 0.156 | 0.1936 | 0.1 |
| 128 | 3.98 | 7.4 | 0.158 | 0.1976 | 0.1 |
| 129 | 4.02 | 7.4 | 0.198 | 0.1998 | 0.1 |
| 130 | 4.05 | 7.4 | 0.120 | 0.2012 | 0.0 |
| 131 | 4.10 | 7.4 | 0.173 | 0.2067 | 0.1 |
| 132 | 4.14 | 7.4 | 0.162 | 0.1960 | 0.1 |
| 133 | 4.18 | 7.4 | 0.156 | 0.2069 | 0.1 |
| 134 | 4.21 | 7.4 | 0.135 | 0.2001 | 0.0 |
| 135 | 4.24 | 7.4 | 0.146 | 0.1934 | 0.0 |
| 136 | 4.29 | 7.4 | 0.139 | 0.1858 | 0.1 |
| 137 | 4.32 | 7.4 | 0.176 | 0.1904 | 0.1 |
| 138 | 4.37 | 7.4 | 0.130 | 0.1914 | 0.0 |
| 139 | 4.40 | 7.4 | 0.174 | 0.2093 | 0.1 |
| 140 | 4.44 | 7.4 | 0.178 | 0.2190 | 0.1 |
| 141 | 4.49 | 7.4 | 0.264 | 0.2077 | 0.2 |
| 142 | 4.53 | 7.4 | 0.247 | 0.2200 | 0.1 |
| 143 | 4.59 | 7.4 | 0.153 | 0.2381 | 0.1 |
| 144 | 4.62 | 7.3 | 0.183 | 0.2397 | 0.1 |
| 145 | 4.65 | 7.3 | 0.161 | 0.2443 | 0.1 |
| 146 | 4.70 | 7.3 | 0.205 | 0.2273 | 0.1 |
| 147 | 4.74 | 7.3 | 0.132 | 0.2262 | 0.0 |
| 148 | 4.77 | 7.3 | 0.179 | 0.2257 | 0.1 |
| 149 | 4.81 | 7.3 | 0.152 | 0.2074 | 0.1 |
| 150 | 4.86 | 7.3 | 0.151 | 0.1923 | 0.1 |
| 151 | 4.89 | 7.3 | 0.189 | 0.1949 | 0.1 |
| 152 | 4.93 | 7.3 | 0.137 | 0.1926 | 0.0 |
| 153 | 4.97 | 7.3 | 0.150 | 0.1993 | 0.0 |
| 154 | 5.03 | 7.3 | 0.195 | 0.2030 | 0.1 |
| 155 | 5.08 | 7.3 | 0.183 | 0.2031 | 0.1 |
| 156 | 5.12 | 7.3 | 0.218 | 0.2149 | 0.1 |
| 157 | 5.17 | 7.3 | 0.201 | 0.2121 | 0.1 |
| 158 | 5.21 | 7.3 | 0.185 | 0.2096 | 0.1 |
| 159 | 5.26 | 7.3 | 0.228 | 0.2047 | 0.1 |
| 160 | 5.34 | 7.2 | 0.219 | 0.2205 | 0.1 |
| 161 | 5.38 | 7.2 | 0.162 | 0.2243 | 0.1 |
| 162 | 5.43 | 7.2 | 0.287 | 0.2311 | 0.2 |
| 163 | 5.49 | 7.2 | 0.219 | 0.2205 | 0.1 |
| 164 | 5.65 | 7.2 | 0.261 | 0.2214 | 0.1 |
| 165 | 5.76 | 7.2 | 0.235 | 0.2528 | 0.1 |
| 166 | 5.83 | 7.2 | 0.189 | 0.2100 | 0.1 |
| 167 | 5.96 | 7.1 | 0.084 | 0.3596 | 0.0 |
| 168 | 6.08 | 7.1 | 0.149 | 0.3234 | 0.0 |
| 169 | 6.15 | 7.1 | 0.227 | 0.3012 | 0.1 |
| 170 | 6.20 | 7.1 | 0.296 | 0.2689 | 0.1 |
| 171 | 6.33 | 7.1 | 0.080 | 0.3896 | 0.0 |
| 172 | 6.39 | 7.1 | 0.117 | 0.4224 | 0.0 |
| 173 | 6.44 | 7.0 | 0.090 | 0.5902 | 0.0 |
| 174 | 6.85 | 7.0 | 0.095 | 0.3947 | 0.0 |
| 175 | 6.99 | 6.9 | 0.176 | 0.3353 | 0.0 |
| 176 | 7.14 | 6.9 | 0.028 | the rule fails | 0.0 |
| 177 | 7.32 | 6.9 | 0.069 | 0.7539 | 0.0 |
| 178 | 7.34 | 6.9 | 0.085 | the rule fails | 0.0 |
| 179 | 7.59 | 6.8 | 0.107 | 0.6070 | 0.0 |
| 180 | 7.65 | 6.8 | 0.098 | 0.5430 | 0.0 |

The heat capacity comes to 1.35 MJ/(m³ K), and the last column to 0.0716 W/(m K). The mean mode moves at 0.17 km/s and has a width of 0.18 THz, against a mean spacing between branches of 7.67/180 = 0.043 THz. Weighted by the particle conductivity, the median speed is 1.36 km/s, the median lifetime 4.9 ps and the median mean free path 6.9 nm.

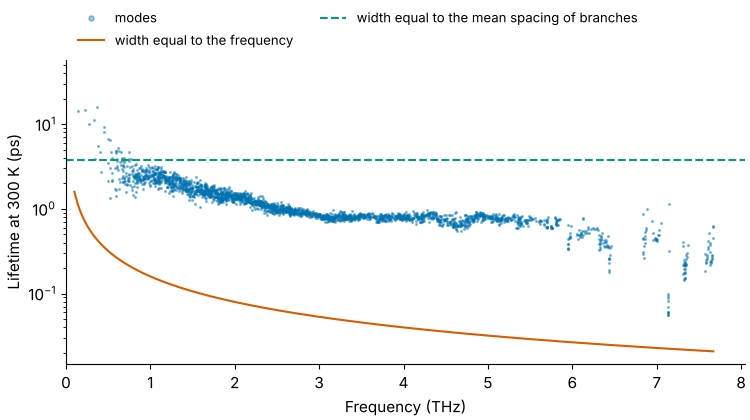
The lifetimes at 300 K of 2,500 modes of S556, picked at random from the mesh's distinct wave vectors. Modes below the dashed line overlap their neighbours, as do some above it where branches crowd. Below the solid line a mode would hardly oscillate, and none of those drawn lies there. The short lifetimes in flat branches from 7.1 THz up are probably artefacts of the rule for isotopes, which fails there.

#### The conductivity

Conductivities are in W/(m K). x, y and z are the Cartesian axes in which the conventional cell's unit vectors are a = (1.000, 0.000, 0.000), b = (0.078, 0.997, 0.000), c = (0.282, 0.378, 0.882).

| T (K) | xx | yy | zz | yz | xz | xy | Mean as particles | Mean between branches | Mean in total | Width ÷ frequency, capped at 100%, mean by heat capacity |
| --- | --- | --- | --- | --- | --- | --- | --- | --- | --- | --- |
| 50 | 0.671 | 0.708 | 0.328 | 0.001 | −0.003 | 0.078 | 0.483 | 0.086 | 0.569 | 0.9% |
| 100 | 0.428 | 0.430 | 0.266 | 0.001 | −0.012 | 0.044 | 0.220 | 0.155 | 0.375 | 1.9% |
| 150 | 0.368 | 0.360 | 0.256 | 0.001 | −0.015 | 0.035 | 0.144 | 0.184 | 0.328 | 2.9% |
| 200 | 0.340 | 0.328 | 0.252 | 0.001 | −0.016 | 0.030 | 0.108 | 0.199 | 0.307 | 3.8% |
| 300 | 0.312 | 0.297 | 0.249 | 0.002 | −0.016 | 0.025 | 0.072 | 0.214 | 0.286 | 5.7% |
| 400 | 0.297 | 0.283 | 0.247 | 0.002 | −0.016 | 0.022 | 0.054 | 0.222 | 0.276 | 7.6% |
| 500 | 0.289 | 0.274 | 0.247 | 0.003 | −0.015 | 0.020 | 0.043 | 0.227 | 0.270 | 9.5% |
| 600 | 0.283 | 0.269 | 0.247 | 0.003 | −0.014 | 0.018 | 0.036 | 0.230 | 0.266 | 11.4% |
| 750 | 0.277 | 0.263 | 0.247 | 0.003 | −0.014 | 0.016 | 0.029 | 0.234 | 0.262 | 14.2% |
| 900 | 0.273 | 0.259 | 0.247 | 0.004 | −0.013 | 0.014 | 0.024 | 0.236 | 0.260 | 17.1% |

At 300 K the principal values are 0.244, 0.282 and 0.332, and the terms between branches give 75% of the mean. From 300 to 600 K the mean goes as T to the power −0.10, where particles with a classical heat capacity would give −1. The value at 50 K hangs on few modes, and is the least sure.

With the heat capacity C, the mean conductivity gives the diffusivity κ/C, which sets how fast a change of temperature spreads, and the effusivity √(κC), which sets how much heat a surface takes up.

| T (K) | κ (W/(m K)) | C (MJ/(m³ K)) | Diffusivity (mm²/s) | Effusivity (W √s/(m² K)) |
| --- | --- | --- | --- | --- |
| 100 | 0.375 | 1.13 | 0.333 | 650 |
| 300 | 0.286 | 1.35 | 0.212 | 620 |
| 600 | 0.266 | 1.37 | 0.194 | 600 |

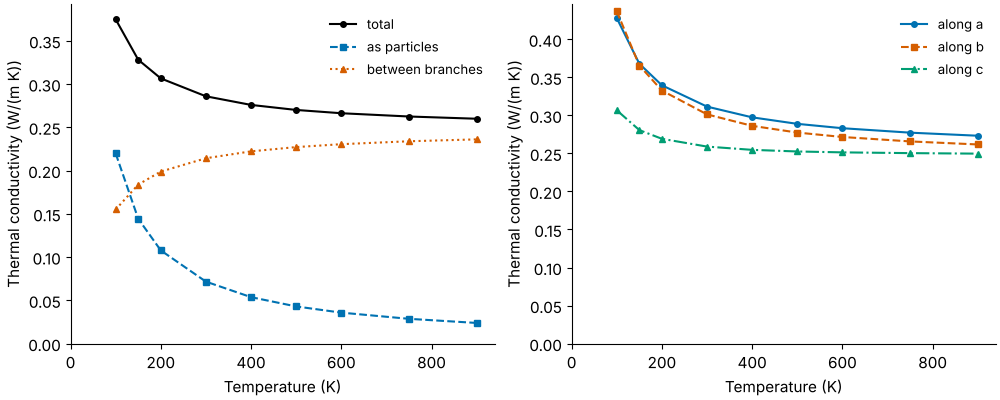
The lattice's thermal conductivity of S556, from the first run (on a mesh, with Lorentzian lines), as the mean over directions with its two parts (left), and in total along the conventional cell's axes (right).

#### Which phonons carry it

| Frequency (THz) | Particle conductivity at 300 K (mW/(m K)) |
| --- | --- |
| 0.00 to 0.38 | 22.0 |
| 0.38 to 0.77 | 33.4 |
| 0.77 to 1.15 | 4.9 |
| 1.15 to 1.53 | 2.6 |
| 1.53 to 1.92 | 1.6 |
| 1.92 to 2.30 | 1.0 |
| 2.30 to 2.68 | 0.7 |
| 2.68 to 3.07 | 0.8 |
| 3.07 to 3.45 | 0.6 |
| 3.45 to 3.84 | 0.5 |
| 3.84 to 4.22 | 0.6 |
| 4.22 to 4.60 | 0.7 |
| 4.60 to 4.99 | 0.6 |
| 4.99 to 5.37 | 0.7 |
| 5.37 to 5.75 | 0.6 |
| 5.75 to 6.14 | 0.2 |
| 6.14 to 6.52 | 0.2 |
| 6.52 to 6.90 | 0.0 |
| 6.90 to 7.29 | 0.0 |
| 7.29 to 7.67 | 0.0 |

| Mean free path up to (nm) | Share of the particle conductivity |
| --- | --- |
| 0.12 | 1.7% |
| 0.24 | 8.6% |
| 0.48 | 15.6% |
| 0.96 | 21.5% |
| 1.9 | 27.4% |
| 3.9 | 34.6% |
| 7.7 | 53.0% |
| 15 | 81.5% |

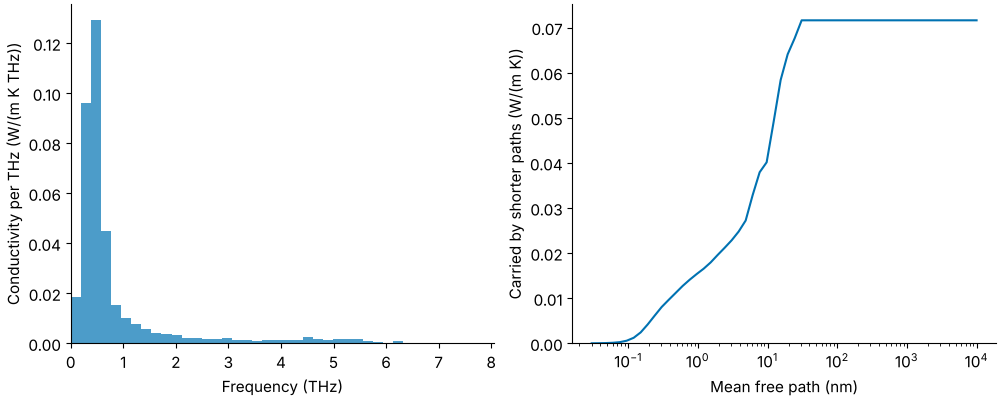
Which phonons of S556 carry the particle part of the conductivity at 300 K, by frequency (left) and accumulated over mean free path (right). Half of it comes from under 0.5 THz, and half from paths shorter than 6.9 nm.

Walls a distance L apart add a rate of about v/L to each mode. This is the mean conductivity with them, taking the terms between branches as unchanged, beside that of an isotopically pure crystal.

| T (K) | Large crystal | L = 10 nm | L = 30 nm | L = 100 nm | L = 1,000 nm | No isotopes |
| --- | --- | --- | --- | --- | --- | --- |
| 100 | 0.375 | 0.244 | 0.286 | 0.331 | 0.369 | 0.376 |
| 300 | 0.286 | 0.259 | 0.271 | 0.280 | 0.285 | 0.286 |
| 600 | 0.266 | 0.257 | 0.262 | 0.265 | 0.266 | 0.266 |

#### Convergence

At 300 K, as means over directions in W/(m K):

| Run | Wave vectors | Range of the constants (Å) | As particles | Between branches | Total |
| --- | --- | --- | --- | --- | --- |
| Main | 60 | 7.03 | 0.072 | 0.214 | 0.286 |
| Coarser mesh | 27 | 7.03 | 0.056 | 0.213 | 0.269 |
| Coarser mesh and shorter range | 27 | 5.77 | 0.059 | 0.212 | 0.271 |

The runs' differences give an error bar on the mean at 300 K. Where the finer mesh gives more, what a mesh misses is taken to go as its spacing.

| Source | Arithmetic | Change (W/(m K)) |
| --- | --- | --- |
| Mesh, carried on to an endless one | (0.286 − 0.269)/(∛(60/27) − 1) | 0.056 |
| Range of the constants | 0.271 − 0.269 | 0.002 |

The root of the sum of their squares is 0.056 W/(m K).

A finite mesh misses the longest sound waves, and relaxation times treat collisions that keep the crystal momentum as if they resisted the flow. Both tend to make the value too low, and leaving out four-phonon scattering and defects makes it too high.

### The polymorph's values

At 300 K the mean is 0.29 ± 0.06 W/(m K). That bar is the mean's alone, and covers the mesh and the range of the third-order constants, but those constants weren't tested against DFT for S556. It doesn't cover the harmonic supercell's size, four-phonon scattering, the shift of frequencies with temperature or defects, which may matter more.

At 300 K S556 conducts 0.312, 0.301 and 0.259 W/(m K) along its conventional axes a, b and c. Half of its particle part comes from mean free paths under 6.9 nm, and grains of 30 nm would bring the mean down to 0.271 W/(m K).

With the force constants interpolated between the supercell's own wave vectors, S556 has imaginary modes down to 0.14i THz, which are left out of any sum that meets them. At q = (0, 0, 1/4) in the conventional cell's reciprocal axes, interpolation gives 0.14i THz, and a supercell that holds that wave vector gives 0.21 THz. So that mode is an artefact of the interpolation. The potential has no spins, so magnetic order, its heat capacity and its coupling to the lattice are left out. In S556 44% of the rms force at 600 K isn't harmonic, so its values at that temperature and above are rough. For Ce in S556 59% of the rms force isn't harmonic at 300 K, so that element's motion is rough from there. No separate long-range electric term is added to the phonons, so the splitting of longitudinal from transverse optical modes is missing at Γ and rough near it. The values are for a perfect crystal, and assume that the phase survives at each temperature.



## Powder patterns and thermal motion of polymorph S556

DFT here is VASP in r²SCAN+rVV10.

The phonons here are calculated in the learned interatomic potential that was used for the structure search.

A powder pattern is how a laboratory would recognise the phase. The lines' places follow from the cell by Bragg's law, λ = 2d sin θ, and their strengths from the structure factor F = Σ f·exp(−2π² g·U·g)·exp(2πi g·r), summed over the atoms. Here g is the reciprocal vector of length 1/d, r an atom's place, U its tensor of mean square displacements, and f its scattering strength. For X-rays f starts at the atomic number and falls with sin θ/λ, and for neutrons it's a fixed length, which doesn't grow with the atomic number. Both come from standard tables for neutral, natural atoms. The wavelength is set to λ = 1.5406 Å (copper Kα₁) throughout.

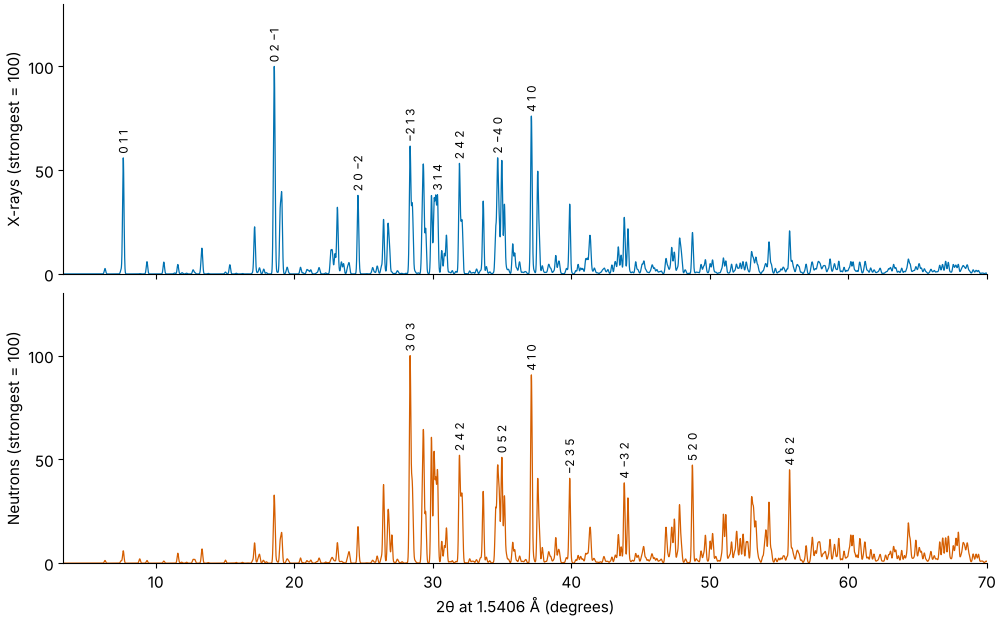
The calculated powder pattern of S556, for X-rays (top) and neutrons (bottom). Lines are given a full width of 0.12°, and some strong peaks are labelled, in the conventional cell of S556, by the reflection that adds the most at their top.

### Polymorph S556

DFT's static cell, in P1, has a = 10.359, b = 12.748 and c = 15.714 Å, with α = 66.5°, β = 73.7° and γ = 85.5°. The thermal strain comes from the learned potential's phonons in twelve strained cells. To first order it is the elastic compliance times Σ E·γ/V, where E is a mode's energy with its zero-point part, γ its Grüneisen tensor and V the volume. At 300 K that gives 0.52%, 0.95% and 0.65% along a, b and c. The cell then has a = 10.413, b = 12.869 and c = 15.816 Å, with α = 66.3°, β = 73.7° and γ = 85.7°, which is 2.0% larger in volume. The fractional coordinates are left as DFT's.

#### Thermal motion

An atom of mass m has U = Σ E·e·e*/(m·ω²), averaged over the mesh's wave vectors and summed over the branches, where E is a mode's energy with its zero-point part and e the atom's part of its eigenvector. These come from the learned potential's harmonic phonons, on a mesh of 8×6×6. A finite mesh misses a little of the longest waves' motion. At 300 K the distinct sites have the following, in Å², with B = 8π²U for the mean.

| Element and Wyckoff letter | x | y | z | Least U | Middle | Greatest | Mean U | B |
| --- | --- | --- | --- | --- | --- | --- | --- | --- |
| Zn a | 0.0227 | 0.5947 | 0.9215 | 0.0183 | 0.0246 | 0.0294 | 0.0241 | 1.90 |
| Zn a | 0.0759 | 0.8502 | 0.6430 | 0.0204 | 0.0263 | 0.0273 | 0.0247 | 1.95 |
| Zn a | 0.3410 | 0.2673 | 0.2419 | 0.0200 | 0.0215 | 0.0309 | 0.0241 | 1.91 |
| Zn a | 0.6935 | 0.3171 | 0.2087 | 0.0160 | 0.0223 | 0.0410 | 0.0265 | 2.09 |
| Zn a | 0.6685 | 0.7410 | 0.7448 | 0.0192 | 0.0275 | 0.0308 | 0.0258 | 2.04 |
| Zn a | 0.9517 | 0.1499 | 0.3557 | 0.0185 | 0.0217 | 0.0300 | 0.0234 | 1.85 |
| Br a | 0.3154 | 0.7451 | 0.1207 | 0.0162 | 0.0232 | 0.0365 | 0.0253 | 2.00 |
| Br a | 0.6252 | 0.5118 | 0.1606 | 0.0189 | 0.0219 | 0.0356 | 0.0255 | 2.01 |
| Br a | 0.5594 | 0.6752 | 0.9128 | 0.0213 | 0.0287 | 0.0483 | 0.0328 | 2.59 |
| Br a | 0.5645 | 0.0031 | 0.8767 | 0.0197 | 0.0338 | 0.0468 | 0.0334 | 2.64 |
| Br a | 0.8366 | 0.8997 | 0.6882 | 0.0168 | 0.0217 | 0.0452 | 0.0279 | 2.20 |
| Br a | 0.0817 | 0.8096 | 0.5039 | 0.0175 | 0.0216 | 0.0336 | 0.0242 | 1.91 |
| Br a | 0.3904 | 0.6038 | 0.5328 | 0.0159 | 0.0286 | 0.0400 | 0.0282 | 2.22 |
| Br a | 0.1424 | 0.6667 | 0.7464 | 0.0175 | 0.0211 | 0.0285 | 0.0223 | 1.76 |
| Br a | 0.5507 | 0.7307 | 0.2622 | 0.0161 | 0.0187 | 0.0244 | 0.0198 | 1.56 |
| Br a | 0.4835 | 0.2759 | 0.7270 | 0.0148 | 0.0184 | 0.0214 | 0.0182 | 1.43 |
| Br a | 0.8668 | 0.4426 | 0.9644 | 0.0168 | 0.0245 | 0.0319 | 0.0244 | 1.93 |
| Br a | 0.9043 | 0.7686 | 0.9264 | 0.0170 | 0.0189 | 0.0372 | 0.0244 | 1.93 |
| Br a | 0.8062 | 0.5846 | 0.7216 | 0.0177 | 0.0185 | 0.0300 | 0.0221 | 1.74 |
| Br a | 0.1454 | 0.3536 | 0.7777 | 0.0158 | 0.0288 | 0.0408 | 0.0284 | 2.25 |
| Br a | 0.6377 | 0.4091 | 0.4677 | 0.0174 | 0.0275 | 0.0393 | 0.0280 | 2.21 |
| Br a | 0.9583 | 0.2009 | 0.4868 | 0.0169 | 0.0213 | 0.0328 | 0.0237 | 1.87 |
| Br a | 0.9040 | 0.3371 | 0.2448 | 0.0175 | 0.0219 | 0.0295 | 0.0230 | 1.81 |
| Br a | 0.8940 | 0.6696 | 0.2076 | 0.0158 | 0.0211 | 0.0324 | 0.0231 | 1.83 |
| Br a | 0.1634 | 0.5805 | 0.0208 | 0.0187 | 0.0201 | 0.0369 | 0.0252 | 1.99 |
| Br a | 0.4269 | 0.4782 | 0.8319 | 0.0172 | 0.0194 | 0.0297 | 0.0221 | 1.74 |
| Br a | 0.7133 | 0.2658 | 0.8782 | 0.0137 | 0.0269 | 0.0326 | 0.0244 | 1.93 |
| Br a | 0.4676 | 0.3341 | 0.0771 | 0.0165 | 0.0234 | 0.0372 | 0.0257 | 2.03 |
| Br a | 0.8635 | 0.3941 | 0.6092 | 0.0158 | 0.0188 | 0.0207 | 0.0184 | 1.45 |
| Br a | 0.8307 | 0.9597 | 0.0480 | 0.0162 | 0.0172 | 0.0198 | 0.0177 | 1.40 |
| Br a | 0.1885 | 0.1043 | 0.2997 | 0.0156 | 0.0185 | 0.0469 | 0.0270 | 2.13 |
| Br a | 0.2223 | 0.4261 | 0.2657 | 0.0171 | 0.0201 | 0.0322 | 0.0231 | 1.83 |
| Br a | 0.1427 | 0.2637 | 0.0464 | 0.0169 | 0.0186 | 0.0373 | 0.0243 | 1.92 |
| Br a | 0.4618 | 0.0241 | 0.1088 | 0.0182 | 0.0310 | 0.0386 | 0.0292 | 2.31 |
| Br a | 0.9810 | 0.0981 | 0.7917 | 0.0167 | 0.0214 | 0.0350 | 0.0244 | 1.93 |
| Br a | 0.2729 | 0.8684 | 0.8302 | 0.0169 | 0.0191 | 0.0323 | 0.0228 | 1.80 |
| Br a | 0.2208 | 0.0127 | 0.5857 | 0.0171 | 0.0251 | 0.0421 | 0.0281 | 2.22 |
| Br a | 0.2388 | 0.3207 | 0.5481 | 0.0170 | 0.0282 | 0.0346 | 0.0266 | 2.10 |
| Br a | 0.4943 | 0.2297 | 0.3477 | 0.0199 | 0.0215 | 0.0244 | 0.0219 | 1.73 |
| Br a | 0.7518 | 0.1593 | 0.1540 | 0.0144 | 0.0164 | 0.0311 | 0.0206 | 1.63 |
| Br a | 0.0540 | 0.9273 | 0.1930 | 0.0157 | 0.0211 | 0.0382 | 0.0250 | 1.98 |
| Br a | 0.8046 | 0.9930 | 0.4042 | 0.0159 | 0.0251 | 0.0399 | 0.0270 | 2.13 |
| Br a | 0.2143 | 0.0688 | 0.9349 | 0.0155 | 0.0173 | 0.0193 | 0.0174 | 1.37 |
| Br a | 0.1598 | 0.6132 | 0.3857 | 0.0162 | 0.0200 | 0.0218 | 0.0193 | 1.53 |
| Br a | 0.5367 | 0.7655 | 0.6370 | 0.0182 | 0.0230 | 0.0350 | 0.0254 | 2.01 |
| Br a | 0.5458 | 0.0779 | 0.6071 | 0.0191 | 0.0212 | 0.0408 | 0.0271 | 2.14 |
| Br a | 0.4894 | 0.9317 | 0.3743 | 0.0181 | 0.0202 | 0.0361 | 0.0248 | 1.96 |
| Br a | 0.7945 | 0.6830 | 0.4449 | 0.0146 | 0.0216 | 0.0313 | 0.0225 | 1.78 |
| La a | 0.9546 | 0.2105 | 0.9530 | 0.0125 | 0.0167 | 0.0182 | 0.0158 | 1.25 |
| La a | 0.0948 | 0.8149 | 0.0293 | 0.0147 | 0.0161 | 0.0187 | 0.0165 | 1.30 |
| La a | 0.6036 | 0.5295 | 0.6332 | 0.0149 | 0.0172 | 0.0184 | 0.0168 | 1.33 |
| La a | 0.7587 | 0.8827 | 0.2716 | 0.0146 | 0.0162 | 0.0186 | 0.0164 | 1.30 |
| Ce a | 0.4192 | 0.2289 | 0.9478 | 0.0141 | 0.0154 | 0.0270 | 0.0188 | 1.49 |
| Ce a | 0.2753 | 0.1160 | 0.7142 | 0.0153 | 0.0176 | 0.0248 | 0.0192 | 1.52 |
| Pb a | 0.1006 | 0.5523 | 0.5988 | 0.0212 | 0.0241 | 0.0364 | 0.0272 | 2.15 |
| Pb a | 0.6051 | 0.7907 | 0.0262 | 0.0205 | 0.0231 | 0.0385 | 0.0274 | 2.16 |
| Pb a | 0.7385 | 0.1392 | 0.6826 | 0.0224 | 0.0255 | 0.0324 | 0.0267 | 2.11 |
| Pb a | 0.3035 | 0.8622 | 0.2966 | 0.0207 | 0.0246 | 0.0347 | 0.0267 | 2.11 |
| Pb a | 0.9257 | 0.4638 | 0.3904 | 0.0248 | 0.0256 | 0.0310 | 0.0272 | 2.14 |
| Pb a | 0.4201 | 0.4745 | 0.3607 | 0.0248 | 0.0277 | 0.0330 | 0.0285 | 2.25 |

| T (K) | Mean U of Zn | Mean U of Br | Mean U of La | Mean U of Ce | Mean U of Pb |
| --- | --- | --- | --- | --- | --- |
| 0 | 0.0028 | 0.0028 | 0.0016 | 0.0017 | 0.0020 |
| 100 | 0.0088 | 0.0086 | 0.0057 | 0.0066 | 0.0093 |
| 200 | 0.0167 | 0.0164 | 0.0110 | 0.0128 | 0.0182 |
| 300 | 0.0248 | 0.0244 | 0.0164 | 0.0190 | 0.0273 |
| 400 | 0.0329 | 0.0324 | 0.0218 | 0.0253 | 0.0363 |
| 600 | 0.0492 | 0.0485 | 0.0326 | 0.0379 | 0.0544 |
| 900 | 0.0737 | 0.0728 | 0.0489 | 0.0569 | 0.0816 |

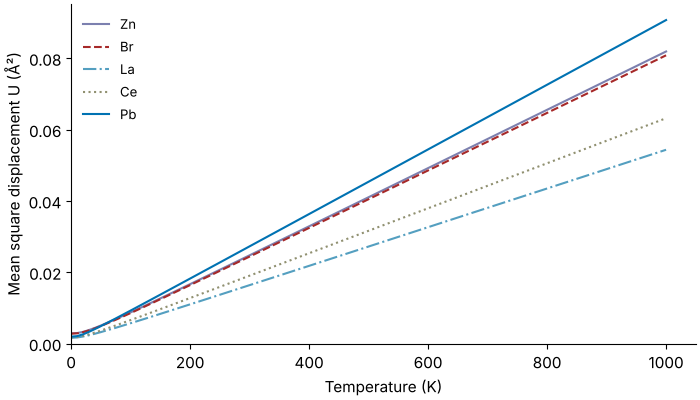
The harmonic mean square displacement along one direction in S556, averaged over directions and over each element's atoms. What remains at 0 K is zero-point motion.

#### The strongest X-ray line, worked through

For 0 2 −1, d = 4.7841 Å, so 2θ = 18.53° and sin θ/λ = 0.1045 per Å. Each element's sum is over its atoms in the calculated cell of 60, and holds their phases and thermal factors.

| Element | f (electrons) | Sum, real part | Imaginary part |
| --- | --- | --- | --- |
| Zn | 27.78 | 0.520 | 1.392 |
| Br | 32.26 | 2.234 | 0.152 |
| La | 51.65 | −3.625 | 0.095 |
| Ce | 52.72 | −1.959 | −0.172 |
| Pb | 77.32 | −5.361 | −1.231 |

Adding f times each sum gives |F| = 621.0 electrons. The line's strength is |F|² times the number of equivalent reflections, 2, times the Lorentz and polarisation factor (1 + cos²2θ)/(sin²θ·cos θ) = 74.2. Neutrons have the same form without the factor 1 + cos²2θ.

#### Lines

From 2θ = 3.1° to 70°, 532 distinct reflections reach 1% of the strongest for X-rays or for neutrons. These are the 150 strongest. Reflections that overlap are listed apart.

| h k l | d (Å) | 2θ (°) | Equivalents | X-ray F (electrons) | X-ray strength (strongest = 100) | Neutron F (fm) | Neutron strength (strongest = 100) |
| --- | --- | --- | --- | --- | --- | --- | --- |
| 0 1 1 | 11.5336 | 7.66 | 2 | 242.0 | 91.1 | 15.9 | 10.4 |
| 1 0 1 | 9.4315 | 9.37 | 2 | 96.6 | 9.7 | 9.0 | 2.2 |
| 1 1 1 | 8.3506 | 10.59 | 2 | 107.2 | 9.3 | 9.1 | 1.8 |
| 0 1 −1 | 7.6228 | 11.60 | 2 | 105.0 | 7.4 | 21.6 | 8.3 |
| 1 0 2 | 6.6284 | 13.35 | 2 | 179.4 | 16.3 | 29.0 | 11.5 |
| 2 0 1 | 5.1720 | 17.13 | 2 | 289.6 | 25.6 | 39.3 | 12.9 |
| 0 1 −2 | 5.1633 | 17.16 | 2 | 199.0 | 12.0 | 23.4 | 4.6 |
| 0 2 −1 | 4.7841 | 18.53 | 2 | 621.0 | 100.0 | 71.7 | 36.7 |
| 2 1 2 | 4.7699 | 18.59 | 2 | 588.9 | 89.4 | 64.7 | 29.7 |
| 2 −1 0 | 4.6701 | 18.99 | 2 | 417.0 | 42.9 | 48.7 | 16.1 |
| 0 0 3 | 4.6442 | 19.09 | 2 | 462.0 | 52.0 | 56.1 | 21.2 |
| −1 2 2 | 4.6373 | 19.12 | 2 | 176.2 | 7.5 | 20.5 | 2.8 |
| 0 3 0 | 3.9251 | 22.64 | 2 | 297.4 | 15.1 | 19.8 | 1.9 |
| 2 2 3 | 3.9056 | 22.75 | 2 | 289.6 | 14.2 | 22.9 | 2.5 |
| 2 1 −1 | 3.8734 | 22.94 | 2 | 302.3 | 15.2 | 15.4 | 1.1 |
| 0 3 3 | 3.8445 | 23.12 | 2 | 556.2 | 50.7 | 59.0 | 16.1 |
| −2 2 1 | 3.7973 | 23.41 | 2 | 239.1 | 9.1 | 11.3 | 0.6 |
| 0 1 4 | 3.7728 | 23.56 | 2 | 225.7 | 8.0 | 10.7 | 0.5 |
| 2 0 −2 | 3.6166 | 24.60 | 2 | 615.8 | 54.6 | 78.1 | 25.1 |
| 1 0 4 | 3.6106 | 24.64 | 2 | 254.8 | 9.3 | 41.8 | 7.2 |
| 3 1 1 | 3.3683 | 26.44 | 2 | 420.4 | 21.9 | 92.3 | 30.6 |
| 1 2 −2 | 3.3671 | 26.45 | 2 | 372.4 | 17.1 | 94.8 | 32.2 |
| 3 0 0 | 3.3290 | 26.76 | 2 | 209.5 | 5.3 | 62.0 | 13.5 |
| 2 −2 2 | 3.3284 | 26.76 | 2 | 484.9 | 28.3 | 75.0 | 19.7 |
| 1 1 −3 | 3.3208 | 26.83 | 2 | 267.8 | 8.6 | 73.0 | 18.6 |
| 2 0 4 | 3.3142 | 26.88 | 2 | 374.8 | 16.8 | 58.4 | 11.8 |
| 2 3 1 | 3.2942 | 27.05 | 2 | 114.3 | 1.5 | 83.1 | 23.7 |
| 1 −2 3 | 3.1460 | 28.35 | 2 | 475.6 | 24.1 | 120.8 | 45.8 |
| 0 4 1 | 3.1441 | 28.36 | 2 | 414.8 | 18.3 | 79.9 | 20.0 |
| 3 0 3 | 3.1438 | 28.37 | 2 | 457.0 | 22.2 | 130.8 | 53.6 |
| −2 1 3 | 3.1420 | 28.38 | 2 | 536.8 | 30.6 | 128.3 | 51.6 |
| 3 −1 2 | 3.1322 | 28.47 | 2 | 386.0 | 15.7 | 93.2 | 27.0 |
| 2 3 4 | 3.1281 | 28.51 | 2 | 515.3 | 28.0 | 99.0 | 30.4 |
| 1 −1 4 | 3.1224 | 28.56 | 2 | 478.0 | 24.0 | 94.7 | 27.7 |
| −3 1 1 | 3.0519 | 29.24 | 2 | 563.1 | 31.7 | 116.5 | 40.2 |
| −2 3 2 | 3.0445 | 29.31 | 2 | 699.2 | 48.6 | 137.5 | 55.7 |
| 1 0 −4 | 3.0402 | 29.35 | 2 | 609.2 | 36.7 | 139.9 | 57.6 |
| 0 2 5 | 3.0265 | 29.49 | 2 | 583.6 | 33.4 | 116.5 | 39.6 |
| −1 4 2 | 2.9855 | 29.90 | 2 | 751.1 | 53.7 | 187.7 | 100.0 |
| 2 −3 1 | 2.9823 | 29.94 | 2 | 294.8 | 8.3 | 44.7 | 5.7 |
| 1 3 5 | 2.9676 | 30.09 | 2 | 706.3 | 46.8 | 173.7 | 84.6 |
| 2 1 5 | 2.9620 | 30.15 | 2 | 419.0 | 16.4 | 66.4 | 12.3 |
| 1 −3 2 | 2.9547 | 30.22 | 2 | 734.5 | 50.2 | 146.2 | 59.5 |
| 3 1 4 | 2.9430 | 30.35 | 2 | 792.9 | 58.0 | 163.6 | 73.9 |
| 3 −2 1 | 2.9146 | 30.65 | 2 | 432.2 | 16.9 | 80.3 | 17.5 |
| 1 0 5 | 2.8972 | 30.84 | 2 | 420.0 | 15.7 | 73.1 | 14.3 |
| 0 4 4 | 2.8834 | 30.99 | 2 | 580.4 | 29.7 | 103.6 | 28.5 |
| 2 4 2 | 2.8011 | 31.92 | 2 | 1005.0 | 83.5 | 184.5 | 85.5 |
| 1 4 0 | 2.7913 | 32.04 | 2 | 584.4 | 28.0 | 126.6 | 40.0 |
| 3 3 3 | 2.7835 | 32.13 | 2 | 647.0 | 34.1 | 137.5 | 46.9 |
| −2 2 4 | 2.6616 | 33.65 | 2 | 862.6 | 54.9 | 159.0 | 57.5 |
| 3 −3 0 | 2.5946 | 34.54 | 2 | 683.6 | 32.6 | 140.5 | 42.8 |
| 4 0 2 | 2.5860 | 34.66 | 2 | 589.5 | 24.0 | 98.8 | 21.0 |
| 2 −4 0 | 2.5852 | 34.67 | 2 | 761.9 | 40.1 | 127.9 | 35.2 |
| 0 2 −4 | 2.5816 | 34.72 | 2 | 714.0 | 35.1 | 122.0 | 32.0 |
| 1 1 6 | 2.5757 | 34.80 | 2 | 678.5 | 31.6 | 151.1 | 48.8 |
| 2 2 6 | 2.5653 | 34.95 | 2 | 760.1 | 39.2 | 130.0 | 35.9 |
| 0 5 2 | 2.5612 | 35.01 | 2 | 967.1 | 63.3 | 176.6 | 65.9 |
| 2 4 5 | 2.5493 | 35.17 | 2 | 888.4 | 52.9 | 159.0 | 53.0 |
| 4 −1 1 | 2.5082 | 35.77 | 2 | 570.4 | 21.0 | 85.8 | 15.0 |
| 0 1 −5 | 2.4982 | 35.92 | 2 | 472.1 | 14.3 | 65.6 | 8.7 |
| 4 1 0 | 2.4214 | 37.10 | 2 | 1075.0 | 68.8 | 215.1 | 88.0 |
| 2 2 −3 | 2.4187 | 37.14 | 2 | 1035.0 | 63.7 | 207.3 | 81.6 |
| 0 4 −2 | 2.3921 | 37.57 | 2 | 629.7 | 23.0 | 106.1 | 20.9 |
| 2 3 −2 | 2.3916 | 37.58 | 2 | 695.6 | 28.0 | 113.2 | 23.8 |
| 4 2 1 | 2.3915 | 37.58 | 2 | 674.0 | 26.3 | 111.2 | 23.0 |
| 4 2 4 | 2.3849 | 37.69 | 2 | 697.6 | 28.0 | 121.6 | 27.3 |
| 2 5 3 | 2.3716 | 37.91 | 2 | 323.8 | 6.0 | 83.6 | 12.8 |
| 1 −5 0 | 2.3146 | 38.88 | 2 | 361.6 | 7.0 | 79.2 | 11.0 |
| −3 3 3 | 2.3142 | 38.88 | 2 | 354.7 | 6.8 | 75.4 | 9.9 |
| −1 2 6 | 2.3043 | 39.06 | 2 | 322.2 | 5.5 | 68.3 | 8.1 |
| −2 3 5 | 2.2583 | 39.89 | 2 | 1022.5 | 53.1 | 202.5 | 68.4 |
| −2 5 1 | 2.2257 | 40.50 | 2 | 385.6 | 7.3 | 61.9 | 6.2 |
| −4 1 2 | 2.1974 | 41.04 | 2 | 480.8 | 11.0 | 69.2 | 7.6 |
| 2 0 −5 | 2.1913 | 41.16 | 2 | 479.1 | 10.9 | 66.9 | 7.1 |
| 2 −3 4 | 2.1837 | 41.31 | 2 | 597.2 | 16.7 | 104.5 | 17.1 |
| 4 0 5 | 2.1796 | 41.39 | 2 | 645.0 | 19.4 | 116.3 | 21.1 |
| −2 5 4 | 2.0849 | 43.37 | 2 | 434.4 | 7.9 | 56.6 | 4.6 |
| 2 −4 3 | 2.0827 | 43.41 | 2 | 586.0 | 14.4 | 113.6 | 18.5 |
| 4 1 6 | 2.0740 | 43.61 | 2 | 433.9 | 7.8 | 84.0 | 10.1 |
| 4 −3 2 | 2.0641 | 43.83 | 2 | 1010.3 | 42.0 | 213.9 | 64.7 |
| 2 0 7 | 2.0523 | 44.09 | 2 | 925.9 | 34.8 | 196.4 | 53.9 |
| 2 6 4 | 2.0279 | 44.65 | 2 | 481.3 | 9.1 | 73.4 | 7.4 |
| −2 4 6 | 1.9389 | 46.82 | 2 | 396.0 | 5.6 | 113.4 | 16.2 |
| 2 −5 2 | 1.9375 | 46.85 | 2 | 322.6 | 3.7 | 91.8 | 10.6 |
| 0 6 6 | 1.9223 | 47.25 | 2 | 694.8 | 16.7 | 129.1 | 20.7 |
| 1 5 −2 | 1.9212 | 47.27 | 2 | 315.1 | 3.4 | 84.4 | 8.8 |
| 5 3 4 | 1.9170 | 47.38 | 2 | 391.9 | 5.3 | 83.9 | 8.7 |
| 5 −2 2 | 1.9146 | 47.45 | 2 | 424.3 | 6.2 | 82.7 | 8.4 |
| 4 −4 1 | 1.9143 | 47.45 | 2 | 425.1 | 6.2 | 135.9 | 22.7 |
| 2 6 1 | 1.9010 | 47.81 | 2 | 603.4 | 12.3 | 104.2 | 13.2 |
| 2 1 8 | 1.9009 | 47.81 | 2 | 573.4 | 11.1 | 163.5 | 32.5 |
| 4 5 4 | 1.8969 | 47.92 | 2 | 600.0 | 12.1 | 107.7 | 14.1 |
| 5 2 0 | 1.8672 | 48.73 | 2 | 658.2 | 14.0 | 189.8 | 42.4 |
| 3 3 −3 | 1.8662 | 48.76 | 2 | 694.2 | 15.6 | 182.8 | 39.3 |
| 3 4 −2 | 1.8337 | 49.68 | 2 | 371.5 | 4.3 | 95.6 | 10.4 |
| 5 3 1 | 1.8334 | 49.69 | 2 | 442.7 | 6.1 | 101.4 | 11.7 |
| 1 7 3 | 1.8217 | 50.03 | 2 | 483.5 | 7.1 | 122.8 | 17.0 |
| 3 6 6 | 1.8161 | 50.20 | 2 | 551.1 | 9.2 | 135.8 | 20.7 |
| 1 6 −1 | 1.7897 | 50.99 | 2 | 587.8 | 10.1 | 181.2 | 35.9 |
| 5 4 5 | 1.7841 | 51.16 | 2 | 560.8 | 9.1 | 182.4 | 36.1 |
| −1 7 2 | 1.7708 | 51.57 | 2 | 499.6 | 7.1 | 125.6 | 16.9 |
| 3 5 8 | 1.7597 | 51.92 | 2 | 459.9 | 5.9 | 127.1 | 17.1 |
| 2 7 5 | 1.7580 | 51.97 | 2 | 228.1 | 1.5 | 108.5 | 12.4 |
| −3 5 5 | 1.7508 | 52.20 | 2 | 451.6 | 5.6 | 126.7 | 16.9 |
| −1 4 8 | 1.7445 | 52.41 | 2 | 501.8 | 6.9 | 145.0 | 21.9 |
| −3 6 3 | 1.7375 | 52.63 | 2 | 440.9 | 5.3 | 103.0 | 11.0 |
| 4 −2 6 | 1.7341 | 52.75 | 2 | 305.8 | 2.5 | 122.8 | 15.6 |
| −5 3 2 | 1.7266 | 52.99 | 2 | 497.4 | 6.6 | 157.7 | 25.5 |
| 1 4 9 | 1.7258 | 53.02 | 2 | 504.2 | 6.8 | 126.6 | 16.4 |
| 6 0 3 | 1.7240 | 53.08 | 2 | 390.5 | 4.1 | 148.6 | 22.6 |
| −1 7 5 | 1.7223 | 53.14 | 2 | 426.1 | 4.8 | 109.5 | 12.2 |
| 0 3 −6 | 1.7211 | 53.18 | 2 | 475.9 | 6.0 | 167.3 | 28.5 |
| −1 1 8 | 1.7177 | 53.29 | 2 | 471.5 | 5.9 | 138.2 | 19.4 |
| 1 6 8 | 1.7159 | 53.35 | 2 | 514.8 | 7.0 | 133.8 | 18.2 |
| −4 1 5 | 1.6952 | 54.05 | 2 | 491.5 | 6.2 | 156.1 | 24.2 |
| 3 −3 6 | 1.6894 | 54.25 | 2 | 578.7 | 8.5 | 145.2 | 20.8 |
| 5 −1 6 | 1.6887 | 54.28 | 2 | 715.4 | 12.9 | 161.4 | 25.7 |
| 0 7 7 | 1.6477 | 55.75 | 2 | 727.8 | 12.6 | 178.5 | 30.1 |
| 4 6 2 | 1.6471 | 55.77 | 2 | 899.1 | 19.2 | 220.9 | 46.1 |
| 0 1 −8 | 1.6315 | 56.35 | 2 | 484.5 | 5.5 | 94.4 | 8.3 |
| 2 −7 0 | 1.6154 | 56.96 | 2 | 563.5 | 7.2 | 123.6 | 13.9 |
| 4 4 9 | 1.6040 | 57.40 | 2 | 483.5 | 5.2 | 113.6 | 11.6 |
| 0 6 −3 | 1.5947 | 57.77 | 2 | 451.7 | 4.5 | 97.0 | 8.4 |
| −4 6 1 | 1.5926 | 57.85 | 2 | 498.6 | 5.4 | 98.6 | 8.7 |
| 6 3 6 | 1.5900 | 57.96 | 2 | 504.7 | 5.6 | 111.2 | 11.0 |
| 0 8 2 | 1.5721 | 58.68 | 2 | 594.0 | 7.5 | 124.7 | 13.6 |
| 4 6 8 | 1.5641 | 59.01 | 2 | 521.9 | 5.7 | 114.5 | 11.3 |
| 6 −3 0 | 1.5567 | 59.32 | 2 | 568.2 | 6.7 | 126.8 | 13.8 |
| 2 −5 5 | 1.5364 | 60.18 | 2 | 649.6 | 8.5 | 159.3 | 21.3 |
| 6 1 7 | 1.5326 | 60.35 | 2 | 643.1 | 8.2 | 158.1 | 20.9 |
| 6 −3 3 | 1.5218 | 60.82 | 2 | 414.2 | 3.4 | 113.6 | 10.7 |
| 2 0 −8 | 1.5201 | 60.90 | 2 | 440.9 | 3.8 | 110.3 | 10.0 |
| 0 4 10 | 1.5132 | 61.20 | 2 | 531.0 | 5.4 | 119.6 | 11.7 |
| −1 8 6 | 1.5038 | 61.62 | 2 | 321.5 | 2.0 | 96.8 | 7.6 |
| −4 5 6 | 1.4735 | 63.04 | 2 | 474.3 | 4.1 | 99.0 | 7.7 |
| 5 5 9 | 1.4565 | 63.86 | 2 | 426.8 | 3.2 | 98.0 | 7.4 |
| −4 7 2 | 1.4471 | 64.32 | 2 | 640.0 | 7.1 | 171.7 | 22.4 |
| 6 0 −3 | 1.4462 | 64.37 | 2 | 494.2 | 4.2 | 123.6 | 11.6 |
| 4 1 −6 | 1.4440 | 64.48 | 2 | 523.6 | 4.7 | 128.0 | 12.4 |
| 2 4 11 | 1.4361 | 64.88 | 2 | 524.7 | 4.7 | 151.8 | 17.3 |
| 0 9 6 | 1.4031 | 66.60 | 2 | 506.0 | 4.1 | 116.6 | 9.9 |
| 2 8 9 | 1.3990 | 66.82 | 2 | 487.4 | 3.8 | 117.1 | 9.9 |
| 2 9 4 | 1.3949 | 67.04 | 2 | 633.5 | 6.4 | 144.1 | 14.9 |
| 4 8 7 | 1.3917 | 67.21 | 2 | 575.8 | 5.2 | 131.8 | 12.4 |
| −6 1 4 | 1.3851 | 67.58 | 2 | 505.6 | 4.0 | 105.3 | 7.9 |
| 7 0 −1 | 1.3815 | 67.78 | 2 | 474.7 | 3.5 | 137.3 | 13.3 |
| 1 9 2 | 1.3784 | 67.95 | 2 | 402.6 | 2.5 | 108.6 | 8.3 |
| 3 2 −7 | 1.3783 | 67.96 | 2 | 404.7 | 2.5 | 131.2 | 12.1 |
| 5 7 8 | 1.3729 | 68.26 | 2 | 415.3 | 2.6 | 104.7 | 7.7 |

### Limits

As a test, six supercells were drawn from the harmonic phonons' own distribution of displacements, with zero-point motion. This is the rms force that the harmonic constants miss in them, as a share of the whole, at the first of 100, 300 and 600 K where it passes 40%. A large share need not shift an element's mean frequency much.

| T (K) | All atoms of S556 | Zn | Br | La | Ce | Pb |
| --- | --- | --- | --- | --- | --- | --- |
| 300 | 39% | 43% | 36% | 36% | 59% | 41% |
| 600 | 44% | 45% | 44% | 43% | 46% | 50% |

Texture, absorption, anomalous scattering and diffuse scattering are left out. The neutron pattern is the nuclei's alone, with no magnetic lines. With the force constants interpolated between the supercell's own wave vectors, S556 has imaginary modes down to 0.14i THz, which are left out of any sum that meets them. At q = (0, 0, 1/4) in the conventional cell's reciprocal axes, interpolation gives 0.14i THz, and a supercell that holds that wave vector gives 0.21 THz. So that mode is an artefact of the interpolation. In S556 44% of the rms force at 600 K isn't harmonic, so its values at that temperature and above are rough. For Ce in S556 59% of the rms force isn't harmonic at 300 K, so that element's motion is rough from there. No separate long-range electric term is added to the phonons, so the splitting of longitudinal from transverse optical modes is missing at Γ and rough near it.

## Local structure and the atoms' vibrations of polymorph S556

The phonons here are calculated in the learned interatomic potential that was used for the structure search.

Total scattering and X-ray absorption fine structure see distances between atoms, blurred by vibration. Neighbours tend to move together, so the blur is less than their separate motions would give. For two atoms joined by the unit vector d, the mean square relative displacement is σ² = d·U₁·d + d·U₂·d − 2⟨(d·u₁)(d·u₂)⟩, where U is an atom's own mean square displacement and the last term is summed over all the phonons with their phases.

### Polymorph S556

The phonons are the learned potential's, from a supercell of 300 atoms and a mesh of 8×6×6 wave vectors. Distances are those of its static structure, with no thermal expansion.

#### Near contacts

Each row is a set of contacts that symmetry makes equal, in the first shell of its two elements. Two elements are listed if their shortest distance is within 1.25 times the larger of their nearest-neighbour distances. A shell ends at the widest gap in their distances that begins within 1.35 times the shortest. σ² is in Å². The last column is the share of the two atoms' separate motion at 300 K that their moving together removes.

| Pair | Length (Å) | In the primitive cell | σ² at 20 K | σ² at 100 K | σ² at 200 K | σ² at 300 K | σ² at 450 K | σ² at 600 K | Correlation |
| --- | --- | --- | --- | --- | --- | --- | --- | --- | --- |
| Zn–Br | 2.348 | 1 | 0.0019 | 0.0021 | 0.0029 | 0.0039 | 0.0056 | 0.0073 | 90% |
| Zn–Br | 2.360 | 1 | 0.0020 | 0.0022 | 0.0031 | 0.0042 | 0.0060 | 0.0078 | 90% |
| Zn–Br | 2.366 | 1 | 0.0020 | 0.0022 | 0.0031 | 0.0042 | 0.0060 | 0.0079 | 90% |
| Zn–Br | 2.372 | 1 | 0.0021 | 0.0023 | 0.0032 | 0.0044 | 0.0063 | 0.0082 | 91% |
| Zn–Br | 2.374 | 1 | 0.0021 | 0.0024 | 0.0033 | 0.0045 | 0.0065 | 0.0085 | 90% |
| Zn–Br | 2.378 | 1 | 0.0021 | 0.0024 | 0.0033 | 0.0046 | 0.0065 | 0.0086 | 89% |
| Zn–Br | 2.388 | 1 | 0.0022 | 0.0025 | 0.0036 | 0.0050 | 0.0071 | 0.0094 | 88% |
| Zn–Br | 2.389 | 1 | 0.0022 | 0.0025 | 0.0036 | 0.0049 | 0.0071 | 0.0093 | 90% |
| Zn–Br | 2.399 | 1 | 0.0022 | 0.0026 | 0.0038 | 0.0052 | 0.0075 | 0.0099 | 87% |
| Zn–Br | 2.411 | 1 | 0.0023 | 0.0027 | 0.0041 | 0.0057 | 0.0082 | 0.0108 | 87% |
| Zn–Br | 2.414 | 1 | 0.0023 | 0.0026 | 0.0038 | 0.0053 | 0.0076 | 0.0100 | 87% |
| Zn–Br | 2.421 | 1 | 0.0024 | 0.0028 | 0.0043 | 0.0059 | 0.0086 | 0.0113 | 86% |
| Zn–Br | 2.432 | 1 | 0.0024 | 0.0028 | 0.0042 | 0.0059 | 0.0086 | 0.0113 | 87% |
| Zn–Br | 2.437 | 1 | 0.0025 | 0.0029 | 0.0044 | 0.0062 | 0.0089 | 0.0118 | 85% |
| Zn–Br | 2.442 | 1 | 0.0024 | 0.0029 | 0.0044 | 0.0062 | 0.0090 | 0.0119 | 87% |
| Zn–Br | 2.445 | 1 | 0.0025 | 0.0031 | 0.0047 | 0.0066 | 0.0096 | 0.0127 | 84% |
| Zn–Br | 2.459 | 1 | 0.0026 | 0.0032 | 0.0049 | 0.0069 | 0.0100 | 0.0132 | 82% |
| Zn–Br | 2.463 | 1 | 0.0026 | 0.0032 | 0.0049 | 0.0069 | 0.0101 | 0.0133 | 85% |
| Zn–Br | 2.463 | 1 | 0.0026 | 0.0032 | 0.0050 | 0.0070 | 0.0102 | 0.0135 | 78% |
| Zn–Br | 2.472 | 1 | 0.0027 | 0.0036 | 0.0057 | 0.0081 | 0.0118 | 0.0156 | 86% |
| Zn–Br | 2.472 | 1 | 0.0027 | 0.0033 | 0.0052 | 0.0074 | 0.0107 | 0.0142 | 85% |
| Zn–Br | 2.485 | 1 | 0.0028 | 0.0036 | 0.0056 | 0.0080 | 0.0117 | 0.0154 | 82% |
| Zn–Br | 2.499 | 1 | 0.0029 | 0.0039 | 0.0063 | 0.0090 | 0.0131 | 0.0174 | 81% |
| Zn–Br | 2.503 | 1 | 0.0030 | 0.0039 | 0.0064 | 0.0091 | 0.0134 | 0.0177 | 82% |
| La–Br | 2.893 | 1 | 0.0021 | 0.0027 | 0.0044 | 0.0063 | 0.0092 | 0.0122 | 80% |
| La–Br | 2.929 | 1 | 0.0022 | 0.0030 | 0.0049 | 0.0071 | 0.0104 | 0.0138 | 80% |
| La–Br | 2.951 | 1 | 0.0023 | 0.0033 | 0.0054 | 0.0078 | 0.0115 | 0.0152 | 78% |
| La–Br | 2.955 | 1 | 0.0023 | 0.0031 | 0.0051 | 0.0073 | 0.0108 | 0.0142 | 77% |
| La–Br | 2.956 | 1 | 0.0023 | 0.0032 | 0.0053 | 0.0076 | 0.0111 | 0.0147 | 75% |
| La–Br | 2.956 | 1 | 0.0023 | 0.0031 | 0.0051 | 0.0074 | 0.0109 | 0.0144 | 77% |
| La–Br | 2.968 | 1 | 0.0024 | 0.0032 | 0.0054 | 0.0078 | 0.0114 | 0.0151 | 77% |
| La–Br | 2.972 | 1 | 0.0024 | 0.0033 | 0.0056 | 0.0080 | 0.0118 | 0.0157 | 77% |
| La–Br | 2.976 | 1 | 0.0024 | 0.0035 | 0.0060 | 0.0086 | 0.0127 | 0.0168 | 74% |
| La–Br | 2.981 | 1 | 0.0024 | 0.0033 | 0.0055 | 0.0080 | 0.0118 | 0.0156 | 75% |
| La–Br | 3.007 | 1 | 0.0025 | 0.0035 | 0.0060 | 0.0086 | 0.0127 | 0.0169 | 74% |
| La–Br | 3.012 | 1 | 0.0024 | 0.0036 | 0.0060 | 0.0087 | 0.0128 | 0.0170 | 73% |
| La–Br | 3.042 | 1 | 0.0026 | 0.0038 | 0.0065 | 0.0094 | 0.0138 | 0.0183 | 74% |
| La–Br | 3.044 | 1 | 0.0026 | 0.0037 | 0.0063 | 0.0091 | 0.0135 | 0.0179 | 75% |
| La–Br | 3.049 | 1 | 0.0026 | 0.0039 | 0.0068 | 0.0099 | 0.0146 | 0.0193 | 70% |
| La–Br | 3.060 | 1 | 0.0027 | 0.0040 | 0.0069 | 0.0101 | 0.0149 | 0.0197 | 72% |
| La–Br | 3.062 | 1 | 0.0026 | 0.0040 | 0.0070 | 0.0101 | 0.0150 | 0.0198 | 70% |
| La–Br | 3.076 | 1 | 0.0027 | 0.0041 | 0.0071 | 0.0103 | 0.0152 | 0.0202 | 70% |
| La–Br | 3.077 | 1 | 0.0027 | 0.0041 | 0.0071 | 0.0104 | 0.0154 | 0.0204 | 70% |
| La–Br | 3.080 | 1 | 0.0027 | 0.0041 | 0.0071 | 0.0104 | 0.0153 | 0.0203 | 70% |
| La–Br | 3.083 | 1 | 0.0025 | 0.0038 | 0.0065 | 0.0095 | 0.0140 | 0.0186 | 69% |
| La–Br | 3.097 | 1 | 0.0026 | 0.0040 | 0.0068 | 0.0099 | 0.0146 | 0.0194 | 70% |
| La–Br | 3.110 | 1 | 0.0027 | 0.0042 | 0.0073 | 0.0107 | 0.0158 | 0.0210 | 70% |
| La–Br | 3.124 | 1 | 0.0027 | 0.0042 | 0.0074 | 0.0108 | 0.0159 | 0.0211 | 65% |
| La–Br | 3.142 | 1 | 0.0028 | 0.0044 | 0.0076 | 0.0111 | 0.0165 | 0.0219 | 67% |
| La–Br | 3.146 | 1 | 0.0029 | 0.0047 | 0.0084 | 0.0122 | 0.0181 | 0.0241 | 64% |
| La–Br | 3.160 | 1 | 0.0029 | 0.0048 | 0.0084 | 0.0123 | 0.0183 | 0.0243 | 64% |
| La–Br | 3.244 | 1 | 0.0039 | 0.0080 | 0.0148 | 0.0218 | 0.0325 | 0.0432 | 43% |
| La–Br | 3.253 | 1 | 0.0034 | 0.0065 | 0.0119 | 0.0175 | 0.0260 | 0.0346 | 48% |
| La–Br | 3.258 | 1 | 0.0039 | 0.0079 | 0.0147 | 0.0218 | 0.0324 | 0.0431 | 41% |
| La–Br | 3.264 | 1 | 0.0041 | 0.0088 | 0.0165 | 0.0244 | 0.0363 | 0.0484 | 37% |
| La–Br | 3.350 | 1 | 0.0053 | 0.0135 | 0.0259 | 0.0385 | 0.0575 | 0.0765 | 20% |
| Ce–Br | 2.921 | 1 | 0.0024 | 0.0033 | 0.0056 | 0.0080 | 0.0118 | 0.0157 | 80% |
| Ce–Br | 2.923 | 1 | 0.0023 | 0.0032 | 0.0052 | 0.0075 | 0.0111 | 0.0147 | 80% |
| Ce–Br | 2.925 | 1 | 0.0023 | 0.0031 | 0.0051 | 0.0074 | 0.0108 | 0.0143 | 80% |
| Ce–Br | 2.930 | 1 | 0.0022 | 0.0031 | 0.0051 | 0.0073 | 0.0107 | 0.0141 | 77% |
| Ce–Br | 2.936 | 1 | 0.0023 | 0.0032 | 0.0054 | 0.0078 | 0.0114 | 0.0152 | 80% |
| Ce–Br | 2.945 | 1 | 0.0025 | 0.0036 | 0.0061 | 0.0088 | 0.0130 | 0.0172 | 77% |
| Ce–Br | 2.947 | 1 | 0.0024 | 0.0034 | 0.0057 | 0.0082 | 0.0122 | 0.0161 | 80% |
| Ce–Br | 2.966 | 1 | 0.0025 | 0.0036 | 0.0062 | 0.0089 | 0.0132 | 0.0175 | 78% |
| Ce–Br | 2.995 | 1 | 0.0025 | 0.0038 | 0.0065 | 0.0094 | 0.0139 | 0.0184 | 74% |
| Ce–Br | 3.006 | 1 | 0.0025 | 0.0038 | 0.0065 | 0.0094 | 0.0139 | 0.0184 | 75% |
| Ce–Br | 3.112 | 1 | 0.0027 | 0.0043 | 0.0075 | 0.0110 | 0.0162 | 0.0215 | 66% |
| Ce–Br | 3.115 | 1 | 0.0028 | 0.0044 | 0.0076 | 0.0111 | 0.0164 | 0.0217 | 69% |
| Ce–Br | 3.119 | 1 | 0.0028 | 0.0045 | 0.0079 | 0.0116 | 0.0172 | 0.0228 | 66% |
| Ce–Br | 3.131 | 1 | 0.0029 | 0.0048 | 0.0085 | 0.0124 | 0.0183 | 0.0244 | 65% |
| Ce–Br | 3.457 | 1 | 0.0073 | 0.0224 | 0.0436 | 0.0651 | 0.0974 | 0.1298 | −7% |
| Ce–Br | 3.516 | 1 | 0.0081 | 0.0265 | 0.0518 | 0.0773 | 0.1158 | 0.1543 | −17% |
| Pb–Br | 2.818 | 1 | 0.0021 | 0.0030 | 0.0051 | 0.0073 | 0.0108 | 0.0143 | 86% |
| Pb–Br | 2.837 | 1 | 0.0023 | 0.0035 | 0.0061 | 0.0089 | 0.0131 | 0.0174 | 82% |
| Pb–Br | 2.852 | 1 | 0.0024 | 0.0037 | 0.0064 | 0.0093 | 0.0138 | 0.0183 | 81% |
| Pb–Br | 2.873 | 1 | 0.0026 | 0.0044 | 0.0078 | 0.0115 | 0.0170 | 0.0226 | 79% |
| Pb–Br | 2.879 | 1 | 0.0026 | 0.0044 | 0.0078 | 0.0114 | 0.0169 | 0.0225 | 74% |
| Pb–Br | 2.884 | 1 | 0.0025 | 0.0041 | 0.0072 | 0.0105 | 0.0155 | 0.0206 | 74% |
| Pb–Br | 2.894 | 1 | 0.0025 | 0.0040 | 0.0071 | 0.0104 | 0.0154 | 0.0204 | 76% |
| Pb–Br | 2.902 | 1 | 0.0026 | 0.0042 | 0.0074 | 0.0108 | 0.0160 | 0.0213 | 73% |
| Pb–Br | 2.935 | 1 | 0.0028 | 0.0051 | 0.0092 | 0.0136 | 0.0202 | 0.0268 | 72% |
| Pb–Br | 2.938 | 1 | 0.0026 | 0.0044 | 0.0079 | 0.0115 | 0.0171 | 0.0227 | 73% |
| Pb–Br | 2.942 | 1 | 0.0028 | 0.0052 | 0.0095 | 0.0139 | 0.0207 | 0.0275 | 69% |
| Pb–Br | 2.956 | 1 | 0.0028 | 0.0051 | 0.0092 | 0.0135 | 0.0200 | 0.0266 | 70% |
| Pb–Br | 2.987 | 1 | 0.0031 | 0.0059 | 0.0108 | 0.0158 | 0.0236 | 0.0313 | 69% |
| Pb–Br | 3.008 | 1 | 0.0031 | 0.0059 | 0.0108 | 0.0159 | 0.0237 | 0.0316 | 63% |
| Pb–Br | 3.015 | 1 | 0.0033 | 0.0066 | 0.0122 | 0.0181 | 0.0269 | 0.0358 | 64% |
| Pb–Br | 3.075 | 1 | 0.0030 | 0.0058 | 0.0107 | 0.0157 | 0.0234 | 0.0311 | 63% |
| Pb–Br | 3.075 | 1 | 0.0036 | 0.0078 | 0.0145 | 0.0215 | 0.0321 | 0.0427 | 56% |
| Pb–Br | 3.081 | 1 | 0.0037 | 0.0082 | 0.0154 | 0.0228 | 0.0340 | 0.0453 | 56% |
| Pb–Br | 3.085 | 1 | 0.0032 | 0.0063 | 0.0116 | 0.0172 | 0.0256 | 0.0340 | 58% |
| Pb–Br | 3.088 | 1 | 0.0036 | 0.0078 | 0.0147 | 0.0217 | 0.0324 | 0.0431 | 55% |
| Pb–Br | 3.090 | 1 | 0.0030 | 0.0057 | 0.0104 | 0.0154 | 0.0229 | 0.0304 | 65% |
| Pb–Br | 3.093 | 1 | 0.0033 | 0.0070 | 0.0130 | 0.0192 | 0.0286 | 0.0380 | 58% |
| Pb–Br | 3.093 | 1 | 0.0034 | 0.0071 | 0.0131 | 0.0194 | 0.0289 | 0.0385 | 58% |
| Pb–Br | 3.110 | 1 | 0.0036 | 0.0079 | 0.0147 | 0.0218 | 0.0325 | 0.0432 | 54% |
| Pb–Br | 3.124 | 1 | 0.0038 | 0.0082 | 0.0154 | 0.0228 | 0.0341 | 0.0453 | 55% |
| Pb–Br | 3.158 | 1 | 0.0038 | 0.0086 | 0.0161 | 0.0239 | 0.0356 | 0.0474 | 47% |
| Pb–Br | 3.204 | 1 | 0.0044 | 0.0107 | 0.0205 | 0.0304 | 0.0454 | 0.0605 | 39% |
| Pb–Br | 3.221 | 1 | 0.0037 | 0.0086 | 0.0163 | 0.0241 | 0.0360 | 0.0479 | 49% |
| Pb–Br | 3.222 | 1 | 0.0034 | 0.0075 | 0.0140 | 0.0208 | 0.0310 | 0.0412 | 51% |
| Pb–Br | 3.225 | 1 | 0.0038 | 0.0083 | 0.0156 | 0.0230 | 0.0344 | 0.0457 | 44% |
| Pb–Br | 3.230 | 1 | 0.0038 | 0.0085 | 0.0161 | 0.0238 | 0.0355 | 0.0473 | 45% |
| Pb–Br | 3.240 | 1 | 0.0040 | 0.0094 | 0.0177 | 0.0263 | 0.0392 | 0.0522 | 41% |
| Pb–Br | 3.249 | 1 | 0.0038 | 0.0084 | 0.0157 | 0.0233 | 0.0347 | 0.0462 | 47% |
| Pb–Br | 3.272 | 1 | 0.0039 | 0.0094 | 0.0177 | 0.0263 | 0.0393 | 0.0523 | 42% |
| Pb–Br | 3.283 | 1 | 0.0042 | 0.0103 | 0.0196 | 0.0291 | 0.0435 | 0.0579 | 41% |
| Pb–Br | 3.284 | 1 | 0.0053 | 0.0145 | 0.0279 | 0.0416 | 0.0622 | 0.0829 | 20% |
| Pb–Br | 3.297 | 1 | 0.0043 | 0.0107 | 0.0204 | 0.0303 | 0.0452 | 0.0602 | 40% |
| Pb–Br | 3.313 | 1 | 0.0044 | 0.0119 | 0.0229 | 0.0341 | 0.0509 | 0.0678 | 34% |
| Pb–Br | 3.329 | 1 | 0.0043 | 0.0108 | 0.0205 | 0.0305 | 0.0456 | 0.0607 | 35% |
| Pb–Br | 3.334 | 1 | 0.0044 | 0.0108 | 0.0205 | 0.0305 | 0.0456 | 0.0607 | 37% |
| Pb–Br | 3.342 | 1 | 0.0041 | 0.0100 | 0.0190 | 0.0282 | 0.0421 | 0.0560 | 40% |
| Pb–Br | 3.357 | 1 | 0.0039 | 0.0085 | 0.0159 | 0.0236 | 0.0352 | 0.0469 | 48% |
| Pb–Br | 3.453 | 1 | 0.0073 | 0.0235 | 0.0460 | 0.0687 | 0.1028 | 0.1370 | −6% |
| Pb–Br | 3.519 | 1 | 0.0043 | 0.0107 | 0.0204 | 0.0303 | 0.0453 | 0.0603 | 34% |
| Pb–Br | 3.573 | 1 | 0.0065 | 0.0198 | 0.0385 | 0.0575 | 0.0861 | 0.1147 | 4% |
| Pb–Br | 3.627 | 1 | 0.0080 | 0.0268 | 0.0525 | 0.0785 | 0.1175 | 0.1566 | −15% |

Where a shell is narrow, a measurement sees its thermal σ² and the static variance of its lengths added together. By kind, and split at any gap of over 0.2 Å, these are:

| Pair | Contacts in the primitive cell | Mean length (Å) | Static variance (Å²) | Thermal σ² at 20 K (Å²) | At 300 K | Range of lengths (Å) | Range of σ² at 300 K |
| --- | --- | --- | --- | --- | --- | --- | --- |
| Zn–Br | 24 | 2.425 | 0.0021 | 0.0024 | 0.0060 | 2.348 to 2.503 | 0.0039 to 0.0091 |
| La–Br | 32 | 3.071 | 0.0122 | 0.0028 | 0.0117 | 2.893 to 3.350 | 0.0063 to 0.0385 |
| Ce–Br from 2.92 Å | 14 | 2.998 | 0.0065 | 0.0025 | 0.0092 | 2.921 to 3.131 | 0.0073 to 0.0124 |
| Ce–Br from 3.46 Å | 2 | 3.486 | 0.0009 | 0.0077 | 0.0712 | 3.457 to 3.516 | 0.0651 to 0.0773 |
| Pb–Br | 46 | 3.138 | 0.0399 | 0.0037 | 0.0236 | 2.818 to 3.627 | 0.0073 to 0.0785 |

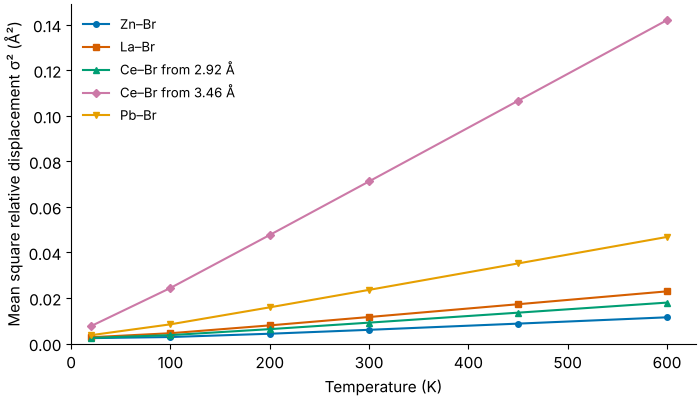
The mean σ² of each kind of near contact in S556. A stiff bond has a small value that rises slowly.

#### Pair distribution

Every pair within 13.5 Å adds a Gaussian of variance σ² at its distance. With ρᵢⱼ(r) the pairs of two elements per Å and per atom, each counted from both of its atoms, ρ the atoms per Å³ and w an element's weight, G(r) = Σ wᵢ·wⱼ·ρᵢⱼ(r)/(⟨w⟩²·r) − 4πr·ρ. Here ρ = 1/29.925. For X-rays w is taken as the atomic number, and for neutrons it is the natural element's scattering length in pymatgen's table. At 300 K, in 1/Å²:

| r (Å) | X-rays | neutrons |
| --- | --- | --- |
| 1.20 | −0.50 | −0.50 |
| 1.30 | −0.55 | −0.55 |
| 1.40 | −0.59 | −0.59 |
| 1.50 | −0.63 | −0.63 |
| 1.60 | −0.67 | −0.67 |
| 1.70 | −0.71 | −0.71 |
| 1.80 | −0.76 | −0.76 |
| 1.90 | −0.80 | −0.80 |
| 2.00 | −0.84 | −0.84 |
| 2.10 | −0.88 | −0.88 |
| 2.20 | −0.90 | −0.89 |
| 2.30 | −0.58 | −0.47 |
| 2.40 | −0.10 | 0.17 |
| 2.50 | −0.50 | −0.33 |
| 2.60 | −0.93 | −0.89 |
| 2.70 | −0.86 | −0.91 |
| 2.80 | −0.05 | −0.29 |
| 2.90 | 1.27 | 0.77 |
| 3.00 | 1.79 | 1.25 |
| 3.10 | 1.30 | 0.88 |
| 3.20 | 0.56 | 0.26 |
| 3.30 | 0.03 | −0.13 |
| 3.40 | −0.09 | −0.05 |
| 3.50 | 0.09 | 0.36 |
| 3.60 | 0.37 | 0.84 |
| 3.70 | 0.55 | 1.12 |
| 3.80 | 0.58 | 1.17 |
| 3.90 | 0.54 | 1.11 |
| 4.00 | 0.42 | 0.93 |
| 4.10 | 0.16 | 0.59 |
| 4.20 | −0.19 | 0.14 |
| 4.30 | −0.51 | −0.29 |
| 4.40 | −0.70 | −0.61 |
| 4.50 | −0.74 | −0.80 |
| 4.60 | −0.67 | −0.88 |
| 4.70 | −0.59 | −0.91 |
| 4.80 | −0.53 | −0.90 |
| 4.90 | −0.50 | −0.87 |
| 5.00 | −0.44 | −0.79 |
| 5.10 | −0.29 | −0.64 |
| 5.20 | −0.09 | −0.44 |
| 5.30 | 0.09 | −0.26 |
| 5.40 | 0.24 | −0.09 |
| 5.50 | 0.40 | 0.14 |
| 5.60 | 0.57 | 0.47 |
| 5.70 | 0.73 | 0.79 |
| 5.80 | 0.76 | 0.89 |
| 5.90 | 0.57 | 0.68 |
| 6.00 | 0.25 | 0.30 |
| 6.10 | −0.05 | −0.04 |
| 6.20 | −0.23 | −0.25 |
| 6.30 | −0.25 | −0.30 |
| 6.40 | −0.15 | −0.22 |
| 6.50 | 0.02 | −0.07 |
| 6.60 | 0.20 | 0.11 |
| 6.70 | 0.33 | 0.29 |
| 6.80 | 0.40 | 0.46 |
| 6.90 | 0.40 | 0.55 |
| 7.00 | 0.26 | 0.51 |
| 7.10 | 0.00 | 0.30 |
| 7.20 | −0.29 | 0.03 |
| 7.30 | −0.45 | −0.14 |
| 7.40 | −0.42 | −0.12 |
| 7.50 | −0.25 | 0.02 |
| 7.60 | −0.08 | 0.16 |
| 7.70 | −0.01 | 0.19 |
| 7.80 | −0.05 | 0.07 |
| 7.90 | −0.15 | −0.14 |
| 8.00 | −0.21 | −0.33 |

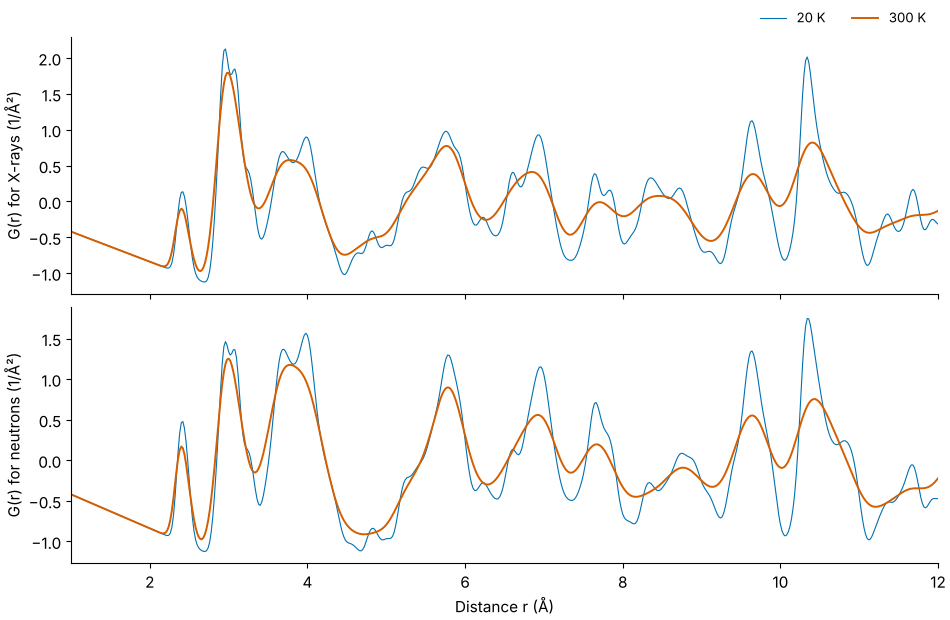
The reduced pair distribution function of S556 at 20 and 300 K, weighted for X-rays and for neutrons. The peaks' widths come from harmonic vibration alone, with no instrument's blur.

#### Kinetic energies and isotopes

An atom's kinetic energy K is half of its share of every mode's energy, and its mean force constant is its mass times its mean square angular frequency. K exceeds the classical 3kT/2 by an amount that, when hot, goes as the force constant over the mass, so among one element's sites the stiffest draws the heavy isotopes most. Modes too soft to count elsewhere are given their classical energy here. For a nominal isotope one unit heavier than the element's mean mass m, whether or not it has one, ln β = (K/kT − 3/2)/(m + 1), to first order in the mass. For the first site below at 300 K that is (40.831/25.852 − 1.5)/(65.38 + 1) = 1.20×10⁻³. Between two phases at equilibrium the difference of their 1000 ln β is the vibrational part of the fractionation, per thousand. In the heaviest elements the nucleus's size matters more.

| Element | Atoms | Nearest neighbour (Å) | K at 20 K (meV) | K at 300 K | K at 600 K | Force constant (N/m) | 1000 ln β at 300 K | At 600 K |
| --- | --- | --- | --- | --- | --- | --- | --- | --- |
| Zn | 1 | 2.366 | 13.821 | 40.831 | 78.596 | 108 | 1.20 | 0.30 |
| Zn | 1 | 2.360 | 13.622 | 40.756 | 78.558 | 104 | 1.15 | 0.29 |
| Zn | 1 | 2.374 | 13.975 | 40.865 | 78.613 | 110 | 1.22 | 0.31 |
| Zn | 1 | 2.399 | 12.943 | 40.585 | 78.470 | 95 | 1.05 | 0.27 |
| Zn | 1 | 2.372 | 13.949 | 40.851 | 78.606 | 109 | 1.21 | 0.31 |
| Zn | 1 | 2.348 | 14.041 | 40.882 | 78.622 | 111 | 1.23 | 0.31 |
| Br | 1 | 2.902 | 9.043 | 39.603 | 77.971 | 53 | 0.39 | 0.10 |
| Br | 1 | 2.399 | 9.317 | 39.733 | 78.038 | 61 | 0.46 | 0.12 |
| Br | 1 | 2.389 | 9.838 | 39.883 | 78.114 | 71 | 0.53 | 0.13 |
| Br | 1 | 2.873 | 8.643 | 39.542 | 77.940 | 49 | 0.37 | 0.09 |
| Br | 1 | 2.472 | 10.134 | 39.865 | 78.104 | 70 | 0.52 | 0.13 |
| Br | 1 | 2.421 | 9.815 | 39.798 | 78.070 | 65 | 0.49 | 0.12 |
| Br | 1 | 2.884 | 8.873 | 39.581 | 77.960 | 51 | 0.38 | 0.10 |
| Br | 1 | 2.432 | 10.488 | 39.947 | 78.145 | 75 | 0.56 | 0.14 |
| Br | 1 | 2.938 | 9.882 | 39.697 | 78.018 | 59 | 0.44 | 0.11 |
| Br | 1 | 3.085 | 10.547 | 39.803 | 78.071 | 65 | 0.49 | 0.12 |
| Br | 1 | 2.378 | 9.912 | 39.858 | 78.101 | 69 | 0.52 | 0.13 |
| Br | 1 | 2.463 | 10.251 | 39.847 | 78.094 | 68 | 0.51 | 0.13 |
| Br | 1 | 2.437 | 10.302 | 39.881 | 78.112 | 71 | 0.53 | 0.13 |
| Br | 1 | 2.893 | 9.225 | 39.659 | 77.999 | 56 | 0.42 | 0.11 |
| Br | 1 | 2.879 | 8.580 | 39.505 | 77.921 | 46 | 0.35 | 0.09 |
| Br | 1 | 2.411 | 9.929 | 39.821 | 78.082 | 67 | 0.50 | 0.13 |
| Br | 1 | 2.442 | 10.713 | 40.021 | 78.183 | 80 | 0.59 | 0.15 |
| Br | 1 | 2.955 | 9.248 | 39.612 | 77.975 | 53 | 0.40 | 0.10 |
| Br | 1 | 2.366 | 10.157 | 39.942 | 78.144 | 75 | 0.56 | 0.14 |
| Br | 1 | 2.947 | 9.723 | 39.711 | 78.025 | 60 | 0.45 | 0.11 |
| Br | 1 | 2.930 | 9.153 | 39.636 | 77.987 | 55 | 0.41 | 0.10 |
| Br | 1 | 2.374 | 10.140 | 39.923 | 78.134 | 73 | 0.55 | 0.14 |
| Br | 1 | 3.008 | 9.819 | 39.667 | 78.002 | 57 | 0.42 | 0.11 |
| Br | 1 | 3.097 | 10.343 | 39.767 | 78.053 | 63 | 0.47 | 0.12 |
| Br | 1 | 2.414 | 10.474 | 40.009 | 78.177 | 79 | 0.59 | 0.15 |
| Br | 1 | 2.388 | 10.052 | 39.875 | 78.109 | 70 | 0.52 | 0.13 |
| Br | 1 | 2.923 | 9.560 | 39.693 | 78.016 | 58 | 0.44 | 0.11 |
| Br | 1 | 2.894 | 8.718 | 39.559 | 77.949 | 50 | 0.37 | 0.09 |
| Br | 1 | 2.925 | 9.033 | 39.582 | 77.960 | 51 | 0.38 | 0.10 |
| Br | 1 | 2.936 | 9.778 | 39.727 | 78.033 | 61 | 0.45 | 0.11 |
| Br | 1 | 2.360 | 9.796 | 39.883 | 78.114 | 71 | 0.53 | 0.13 |
| Br | 1 | 2.942 | 8.606 | 39.518 | 77.928 | 47 | 0.35 | 0.09 |
| Br | 1 | 2.472 | 10.618 | 39.932 | 78.137 | 74 | 0.55 | 0.14 |
| Br | 1 | 2.463 | 10.092 | 39.813 | 78.077 | 66 | 0.49 | 0.12 |
| Br | 1 | 2.956 | 8.998 | 39.580 | 77.959 | 51 | 0.38 | 0.10 |
| Br | 1 | 2.348 | 9.615 | 39.867 | 78.107 | 70 | 0.52 | 0.13 |
| Br | 1 | 3.112 | 11.008 | 39.899 | 78.119 | 72 | 0.54 | 0.13 |
| Br | 1 | 2.956 | 9.511 | 39.607 | 77.972 | 53 | 0.40 | 0.10 |
| Br | 1 | 2.372 | 10.127 | 39.928 | 78.137 | 74 | 0.55 | 0.14 |
| Br | 1 | 2.837 | 9.187 | 39.626 | 77.982 | 54 | 0.41 | 0.10 |
| Br | 1 | 2.852 | 9.446 | 39.671 | 78.005 | 57 | 0.43 | 0.11 |
| Br | 1 | 2.976 | 9.309 | 39.635 | 77.987 | 55 | 0.41 | 0.10 |
| La | 1 | 2.893 | 10.250 | 39.840 | 78.090 | 118 | 0.29 | 0.07 |
| La | 1 | 2.929 | 10.152 | 39.819 | 78.080 | 116 | 0.29 | 0.07 |
| La | 1 | 2.951 | 10.006 | 39.790 | 78.065 | 112 | 0.28 | 0.07 |
| La | 1 | 2.956 | 9.828 | 39.756 | 78.048 | 109 | 0.27 | 0.07 |
| Ce | 1 | 2.921 | 9.934 | 39.790 | 78.065 | 113 | 0.28 | 0.07 |
| Ce | 1 | 2.925 | 9.828 | 39.770 | 78.055 | 111 | 0.27 | 0.07 |
| Pb | 1 | 2.884 | 5.752 | 39.114 | 77.724 | 55 | 0.06 | 0.02 |
| Pb | 1 | 2.818 | 6.151 | 39.179 | 77.758 | 66 | 0.07 | 0.02 |
| Pb | 1 | 2.837 | 5.867 | 39.132 | 77.734 | 59 | 0.07 | 0.02 |
| Pb | 1 | 2.852 | 5.917 | 39.141 | 77.738 | 60 | 0.07 | 0.02 |
| Pb | 1 | 2.879 | 5.565 | 39.086 | 77.710 | 51 | 0.06 | 0.01 |
| Pb | 1 | 2.942 | 5.480 | 39.072 | 77.703 | 48 | 0.05 | 0.01 |

### Limits

As a test, six supercells were drawn from the harmonic phonons' own distribution of displacements, with zero-point motion. This is the rms force that the harmonic constants miss in them, as a share of the whole, at the first of 100, 300 and 600 K where it passes 40%. A large share need not shift an element's mean frequency much.

| T (K) | All atoms of S556 | Zn | Br | La | Ce | Pb |
| --- | --- | --- | --- | --- | --- | --- |
| 300 | 39% | 43% | 36% | 36% | 59% | 41% |
| 600 | 44% | 45% | 44% | 43% | 46% | 50% |

The motion is harmonic, so the peaks are symmetric. These values have no error bar of their own. With the force constants interpolated between the supercell's own wave vectors, S556 has imaginary modes down to 0.14i THz, which are left out of any sum that meets them. At q = (0, 0, 1/4) in the conventional cell's reciprocal axes, interpolation gives 0.14i THz, and a supercell that holds that wave vector gives 0.21 THz. So that mode is an artefact of the interpolation. The potential has no spins, so magnetic order, its heat capacity and its coupling to the lattice are left out. In S556 44% of the rms force at 600 K isn't harmonic, so its values at that temperature and above are rough. For Ce in S556 59% of the rms force isn't harmonic at 300 K, so that element's motion is rough from there. No separate long-range electric term is added to the phonons, so the splitting of longitudinal from transverse optical modes is missing at Γ and rough near it. The Pb–Br shell has no clear end, as the next distance after 3.627 Å is 3.810 Å.

## Optical properties of La2CeZn3Pb3Br21 in polymorph S556

It is one ordered structure, in space group P1.

#### Set-up

The cell has 60 atoms, and these vectors in Å, which fix the axes x, y and z and all fractional coordinates: a₁ = (10.3592, 0.0035, -0.0052); a₂ = (0.9933, 12.7092, 0.0011); a₃ = (4.4178, 5.9438, 13.8596). The ground state is that of r²SCAN+rVV10 in VASP, at 600 eV on a 2×2×2 mesh, with 530 valence electrons. A Hubbard U − J of 7.1 eV on the f shell of Ce is added, as calculated in VASP for this composition, from linear response, and the structure is kept as it was relaxed, without a U and with the relaxation's own spins. The spins are in the lowest collinear order that was found for a cell of 60 atoms, with opposed sublattices. Another run from that start ended 0.14 eV per cell lower, at E0 = -1199.85350 eV, so this one has probably filled other orbitals of an open shell than the lowest state does.

```
       N       E                     dE             d eps       ncg     rms          rms(c)
DAV:   1     0.745698851486E+04    0.74570E+04   -0.21784E+05 15780   0.324E+03
DAV:   2     0.208676974128E+04   -0.53702E+04   -0.47632E+04 13305   0.863E+02
DAV:   3    -0.315101933400E+03   -0.24019E+04   -0.22145E+04 16035   0.478E+02
DAV:   4    -0.112029370316E+04   -0.80519E+03   -0.72271E+03 20580   0.299E+02
DAV:   5    -0.127827226470E+04   -0.15798E+03   -0.15089E+03 20820   0.154E+02
DAV:   6    -0.130554021032E+04   -0.27268E+02   -0.26610E+02 21120   0.571E+01    0.575E+01
DAV:   7    -0.119360361010E+04    0.11194E+03   -0.94683E+01 18390   0.813E+01    0.409E+01
DAV:   8    -0.119732335567E+04   -0.37197E+01   -0.33383E+01 20850   0.275E+01    0.391E+01
DAV:   9    -0.119705065430E+04    0.27270E+00   -0.10902E+01 20895   0.157E+01    0.292E+01
DAV:  10    -0.119574993478E+04    0.13007E+01   -0.49370E+00 20715   0.921E+00    0.200E+01
DAV:  11    -0.119729958028E+04   -0.15496E+01   -0.60169E+00 19920   0.826E+00    0.251E+01
DAV:  12    -0.119745116249E+04   -0.15158E+00   -0.22555E+00 20475   0.671E+00    0.282E+01
DAV:  13    -0.119748566644E+04   -0.34504E-01   -0.25959E-01 21120   0.252E+00    0.295E+01
DAV:  14    -0.119721226489E+04    0.27340E+00   -0.99086E-02 20925   0.144E+00    0.290E+01
DAV:  15    -0.119674678658E+04    0.46548E+00   -0.16126E+00 20190   0.210E+00    0.261E+01
DAV:  16    -0.119586858690E+04    0.87820E+00   -0.55908E+00 19725   0.375E+00    0.201E+01
DAV:  17    -0.119595920798E+04   -0.90621E-01   -0.78700E-01 20730   0.278E+00    0.935E+00
DAV:  18    -0.119677125088E+04   -0.81204E+00   -0.16631E-01 20760   0.176E+00    0.856E+00
DAV:  19    -0.119871406342E+04   -0.19428E+01   -0.31472E-01 20790   0.290E+00    0.697E+00
DAV:  20    -0.119931589993E+04   -0.60184E+00   -0.38018E-01 20445   0.329E+00    0.558E+00
DAV:  21    -0.119950948864E+04   -0.19359E+00   -0.39799E-01 20310   0.186E+00    0.379E+00
DAV:  22    -0.119955730520E+04   -0.47817E-01   -0.87129E-02 19560   0.132E+00    0.357E+00
DAV:  23    -0.119960401613E+04   -0.46711E-01   -0.32221E-02 20880   0.681E-01    0.302E+00
DAV:  24    -0.119963818048E+04   -0.34164E-01   -0.31476E-02 20730   0.678E-01    0.231E+00
DAV:  25    -0.119964895557E+04   -0.10775E-01   -0.28653E-02 20895   0.518E-01    0.160E+00
DAV:  26    -0.119965100761E+04   -0.20520E-02   -0.79923E-03 20715   0.309E-01    0.127E+00
DAV:  27    -0.119965371734E+04   -0.27097E-02   -0.17049E-03 19020   0.164E-01    0.114E+00
DAV:  28    -0.119967116858E+04   -0.17451E-01   -0.14234E-02 20115   0.651E-01    0.842E-01
DAV:  29    -0.119968951439E+04   -0.18346E-01   -0.34364E-02 20985   0.568E-01    0.742E-01
DAV:  30    -0.119969370756E+04   -0.41932E-02   -0.85529E-03 19830   0.333E-01    0.520E-01
DAV:  31    -0.119969507726E+04   -0.13697E-02   -0.39325E-03 19500   0.189E-01    0.463E-01
DAV:  32    -0.119969866736E+04   -0.35901E-02   -0.27573E-03 19050   0.214E-01    0.477E-01
DAV:  33    -0.119970107730E+04   -0.24099E-02   -0.33496E-03 19830   0.170E-01    0.527E-01
DAV:  34    -0.119970252658E+04   -0.14493E-02   -0.94970E-04 17850   0.107E-01    0.560E-01
DAV:  35    -0.119970296285E+04   -0.43627E-03   -0.26957E-04 12300   0.495E-02    0.559E-01
DAV:  36    -0.119970465617E+04   -0.16933E-02   -0.14867E-04 11100   0.638E-02    0.546E-01
DAV:  37    -0.119971311355E+04   -0.84574E-02   -0.32871E-03 18105   0.279E-01    0.522E-01
DAV:  38    -0.119971378809E+04   -0.67454E-03   -0.91689E-04 16710   0.740E-02    0.531E-01
DAV:  39    -0.119971377168E+04    0.16411E-04   -0.79596E-05  9930   0.354E-02
   1 F= -.11997138E+04 E0= -.11997138E+04  d E =-.828678E-48  mag=    -0.0125
```

Its density was then held while many empty bands were found on other meshes. ε₂ is the sum of the squared dipoles of all the vertical transitions at each energy, broadened by Gaussians of 0.1 eV, since tetrahedra need too much memory in so large a cell. This treats electrons and holes as independent, so it has no excitons, no local fields and no transitions that need a phonon. These are the optical run's main settings.

```
ENCUT = 600
NBANDS = 759
ISMEAR = 0
SIGMA = 0.1
ISPIN = 2
LDAU = True
LDAUL = -1 -1 -1 3 -1
LDAUU = 0.0 0.0 0.0 7.1 0.0
METAGGA = R2SCAN
LUSE_VDW = True
BPARAM = 11.95
CPARAM = 0.0093
ICHARG = 11
LOPTICS = True
OMEGAMAX = 120
NEDOS = 12001
CSHIFT = 1e-06
```

#### Convergence

On the 1×1×1 mesh VASP's real part begins with the static tensor:

```
  frequency dependent      REAL DIELECTRIC FUNCTION (independent particle, no local field effects) density-density
     E(ev)        X           Y           Z
    0.000000    4.693638    4.564140    4.588075
```

On the 2×2×1 mesh VASP's real part begins with the static tensor:

```
  frequency dependent      REAL DIELECTRIC FUNCTION (independent particle, no local field effects) density-density
     E(ev)        X           Y           Z
    0.000000    4.682933    4.605132    4.615875
```

| Mesh | Distinct points | Bands | Complete to (eV) | Least direct gap (eV) | ε₁(0) along x | Along y | Along z | Mean |
| --- | --- | --- | --- | --- | --- | --- | --- | --- |
| 1×1×1 | 1 | 780 | 23.28 | 3.550 | 4.693 | 4.564 | 4.588 | 4.615 |
| 2×2×1 | 4 | 780 | 23.25 | 3.550 | 4.682 | 4.605 | 4.615 | 4.634 |

A run is complete up to its top band's lowest level, measured from the valence top. VASP rounds the number of bands up to suit its processors, so two meshes can have unlike numbers. The finer mesh is the one used from here on. As a check, the static limit was also summed directly from the dipoles at the mesh's points, as ε = 1 + (8π e²/V) Σ w r²/ΔE, where r² is the squared dipole as a mean over x, y and z, with e² = 14.400 eV Å, V = 1824.85 Å³ and w each point's weight with its spins. That gives 4.634, against 4.635 from VASP. Up to 21 eV, where both runs are complete, this sum is 4.530 on the coarser mesh and 4.550 on the finer. The table shows how this sum and the oscillator strengths build up with the transitions' energy.

| Up to (eV) | ε₁(0) so far | Electrons' worth of strength |
| --- | --- | --- |
| 4 | 1.073 | 1.43 |
| 5 | 1.746 | 20.05 |
| 6 | 2.475 | 49.04 |
| 7 | 2.939 | 74.76 |
| 8 | 3.233 | 96.51 |
| 9 | 3.470 | 119.09 |
| 10 | 3.696 | 146.18 |
| 11 | 3.913 | 177.87 |
| 12 | 4.101 | 210.58 |
| 14 | 4.322 | 259.04 |
| 16 | 4.418 | 287.24 |
| 18 | 4.477 | 309.72 |
| 20 | 4.521 | 330.94 |
| 22 | 4.580 | 365.53 |
| 24 | 4.608 | 384.50 |
| 26 | 4.616 | 391.33 |
| 28 | 4.621 | 395.45 |
| 30 | 4.623 | 398.45 |
| all | 4.634 | 416.02 |

A complete set of bands would give about the cell's 530 electrons, so 114 are missing, all in transitions above 23.25 eV. One electron's strength at the energy ΔE adds (4π e² ħ²/mV)/ΔE² = 0.76 eV²/ΔE² to the static permittivity. So the permittivity here is too low, by at most 114 × 0.76/23.25² = 0.16, and by less as far as those transitions lie higher.

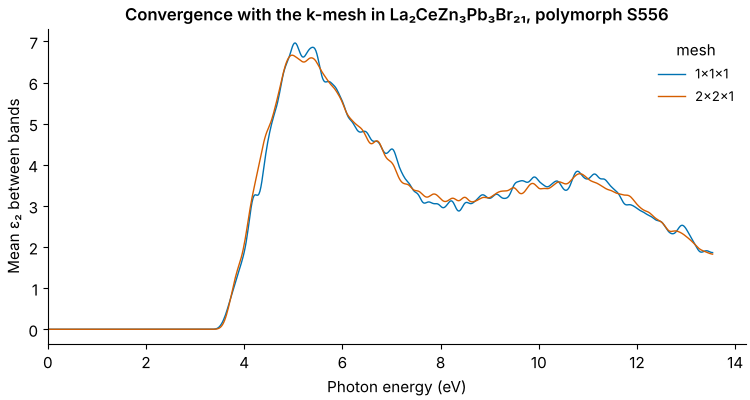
The mean ε₂ of transitions between bands on each k-mesh, as calculated, with no shift and no further smoothing.

#### The gap

The band edges were sought on the finer mesh and in a further run at the held density, at Γ and at the points where the band edges lay without a U. These are VASP's levels in eV round the gap, where the edges and the least direct gap lie. The two spins have the same levels, so either stands for both.

```
 spin component 2
 k-point     1 :       0.0000    0.0000    0.0000
  band No.  band energies     occupation
    264       0.6699      1.00000
    265       0.7096      1.00000
    266       4.2596      0.00000
    267       4.2866      0.00000
```

So r²SCAN+rVV10+U has the valence top at Γ and the conduction bottom at Γ, and its gap is 4.2596 − 0.7096 = 3.550 eV. The least direct gap is 3.550 eV, at Γ.

A semilocal functional tends to make gaps too narrow, so the levels were calculated again in the hybrid HSE06, with no U. A gap needs fewer k-points than a spectrum does. It was run at 500 eV on a 2×1×1 mesh, with the points where the band edges lay without a U added at no weight where the mesh lacks them. r²SCAN+U was run first with the same settings and no rVV10, to give the starting orbitals and a gap to compare with.

```
 spin component 2
 k-point     1 :       0.0000    0.0000    0.0000
  band No.  band energies     occupation
    264       0.6770      1.00000
    265       0.7180      1.00000
    266       4.2643      0.00000
    267       4.2870      0.00000
```

Its gap is 4.2643 − 0.7180 = 3.546 eV, and its least direct gap among these few points 3.546 eV. The hybrid then took these settings and cycles.

```
ENCUT = 500
NBANDS = 360
ISPIN = 2
GGA = PE
LHFCALC = True
HFSCREEN = 0.20787
PRECFOCK = Fast
```

```
       N       E                     dE             d eps       ncg     rms          rms(c)
DAV:   1    -0.253111089867E+03   -0.25311E+03   -0.19940E+01  6840   0.415E+01    0.432E+00
DAV:   2    -0.253303869169E+03   -0.19278E+00   -0.36708E+00  8490   0.827E+00    0.384E+00
DAV:   3    -0.253161783163E+03    0.14209E+00   -0.30770E-01  7770   0.296E+00    0.286E+00
DAV:   4    -0.253108833092E+03    0.52950E-01   -0.10718E-01  7590   0.188E+00    0.217E+00
DAV:   5    -0.253092827840E+03    0.16005E-01   -0.52428E-02  6210   0.955E-01    0.149E+00
DAV:   6    -0.253087749169E+03    0.50787E-02   -0.19893E-02  6960   0.574E-01    0.119E+00
DAV:   7    -0.253085783992E+03    0.19652E-02   -0.39729E-03  4860   0.369E-01    0.884E-01
DAV:   8    -0.253085064947E+03    0.71905E-03   -0.24892E-03  4920   0.258E-01    0.673E-01
DAV:   9    -0.253084807353E+03    0.25759E-03   -0.78012E-04  4140   0.244E-01
   1 F= -.25308481E+03 E0= -.25308481E+03  d E =-.208212E-34  mag=    -0.0000
```

These are its levels at every point that was run.

```
 spin component 1
 k-point     1 :       0.0000    0.0000    0.0000
  band No.  band energies     occupation
    264       0.2707      1.00000
    265       0.3078      1.00000
    266       4.6512      0.00000
    267       4.7346      0.00000
 k-point     2 :       0.5000    0.0000    0.0000
  band No.  band energies     occupation
    264       0.2295      1.00000
    265       0.2608      1.00000
    266       4.6391      0.00000
    267       4.7376      0.00000
 k-point     3 :       0.0000    0.0000    0.5000
  band No.  band energies     occupation
    264       0.2540      1.00000
    265       0.3230      1.00000
    266       4.6810      0.00000
    267       4.6906      0.00000
 spin component 2
 k-point     1 :       0.0000    0.0000    0.0000
  band No.  band energies     occupation
    264       0.2629      1.00000
    265       0.3106      1.00000
    266       4.6604      0.00000
    267       4.7515      0.00000
 k-point     2 :       0.5000    0.0000    0.0000
  band No.  band energies     occupation
    264       0.2534      1.00000
    265       0.2628      1.00000
    266       4.6445      0.00000
    267       4.7574      0.00000
 k-point     3 :       0.0000    0.0000    0.5000
  band No.  band energies     occupation
    264       0.2480      1.00000
    265       0.3201      1.00000
    266       4.6890      0.00000
    267       4.7136      0.00000
```

The valence top lies at (0, 0, 0.5) and the conduction bottom at (0.5, 0, 0), so the gap is 4.6391 − 0.3230 = 4.316 eV. Among these points the least direct gap is 4.343 eV, at Γ. At the same settings the hybrid thus changes the gap by +0.770 eV. Those settings, with no rVV10, a lower cutoff and fewer points, take the gap from r²SCAN+rVV10+U's 3.550 to 3.546 eV, which no error bar here covers. Against the gap of the spectrum's own bands, HSE06's lies 4.3161 − 3.5500 = 0.7661 eV higher. Moving all their empty levels up by that puts their least direct gap at 3.550 + 0.766 = 4.32 eV.

For an error bar both were run again on a 1×1×1 mesh. First r²SCAN+U, then HSE06:

```
 spin component 2
 k-point     1 :       0.0000    0.0000    0.0000
  band No.  band energies     occupation
    264       0.6769      1.00000
    265       0.7193      1.00000
    266       4.2699      0.00000
    267       4.2908      0.00000
```

```
 spin component 1
 k-point     2 :       0.0000    0.0000    0.5000
  band No.  band energies     occupation
    264       0.2850      1.00000
    265       0.3530      1.00000
    266       4.6751      0.00000
    267       4.6997      0.00000
 spin component 1
 k-point     1 :       0.0000    0.0000    0.0000
  band No.  band energies     occupation
    264       0.3025      1.00000
    265       0.3231      1.00000
    266       4.6463      0.00000
    267       4.7416      0.00000
```

Here the gaps are 4.2699 − 0.7193 = 3.551 eV and 4.6463 − 0.3530 = 4.293 eV, so the hybrid's change is +0.743 eV. HSE06's gaps on the two meshes differ by |4.3161 − 4.2933| = 0.0228 eV.

Heavy atoms' orbitals make up part of the band edges, so r²SCAN+U was also run with spinors and spin–orbit coupling, self-consistently on a 2×1×1 mesh with the points where the band edges lay without a U added, and with the spins along z. These are the edges without the coupling, and then with it, where each level holds one electron.

```
 spin component 2
 k-point     1 :       0.0000    0.0000    0.0000
  band No.  band energies     occupation
    264       0.6768      1.00000
    265       0.7176      1.00000
    266       4.2640      0.00000
    267       4.2866      0.00000
```

```
 k-point     1 :       0.0000    0.0000    0.0000
  band No.  band energies     occupation
    527       0.7428      1.00000
    528       0.7433      1.00000
    529       0.8131      1.00000
    530       0.8134      1.00000
    531       3.9338      0.00000
    532       3.9347      0.00000
    533       4.0259      0.00000
    534       4.0285      0.00000
 k-point     2 :       0.5000    0.0000    0.0000
  band No.  band energies     occupation
    527       0.7123      1.00000
    528       0.7132      1.00000
    529       0.7300      1.00000
    530       0.7323      1.00000
    531       3.9288      0.00000
    532       3.9308      0.00000
    533       3.9863      0.00000
    534       3.9873      0.00000
```

The gap goes from 4.2640 − 0.7176 = 3.546 eV to 3.9288 − 0.8134 = 3.115 eV, a change of -0.431 eV. Added to HSE06's gap, that gives 3.89 eV. The spectrum below leaves the coupling out.

#### Which transitions are allowed

A transition's oscillator strength along an axis is f = ΔE |r|² / (ħ²/2m), with r the dipole between its two states, read from VASP's file WAVEDER. It is added up over degenerate levels, for one spin. ħ²/2m is 3.810 eV Å². Here and below, physical constants are CODATA's. V1 is the highest filled band and C1 the lowest empty one. Here a transition counts as allowed if f reaches 0.05 along some axis, as forbidden if it stays under 0.001, and as weak in between. These are the lowest at the points of the further run, among those from at most the 11 highest filled bands to at most the 7 lowest empty ones, with r²SCAN+rVV10+U's own energies.

At Γ:

| ΔE (eV) | From | To | r² along x, y, z (Å²) | f along x | f along y | f along z | Kind |
| --- | --- | --- | --- | --- | --- | --- | --- |
| 3.552 | V1 (Br p 94%) | C1 (La f 83%) | 0.0054, 0.0138, 0.0096 | 0.0051 | 0.0129 | 0.0090 | weak |
| 3.577 | V1 (Br p 94%) | C2 (La f 93%) | 0.0016, 0.0014, 0.0013 | 0.0015 | 0.0014 | 0.0012 | weak |
| 3.590 | V2 (Br p 90%) | C1 (La f 83%) | 0.0064, 0.0220, 0.0145 | 0.0060 | 0.0207 | 0.0137 | weak |
| 3.615 | V2 (Br p 90%) | C2 (La f 93%) | 0.0003, 0.0002, 0.0000 | 0.0002 | 0.0002 | 0.0000 | forbidden |
| 3.620 | V1 (Br p 94%) | C3 (La f 98%) | 0.0000, 0.0001, 0.0000 | 0.0000 | 0.0001 | 0.0000 | forbidden |
| 3.622 | V3 (Br p 90%) | C1 (La f 83%) | 0.0008, 0.0085, 0.0024 | 0.0007 | 0.0081 | 0.0023 | weak |
| 3.625 | V4 (Br p 95%) | C1 (La f 83%) | 0.0063, 0.0002, 0.0054 | 0.0060 | 0.0002 | 0.0052 | weak |
| 3.631 | V1 (Br p 94%) | C4 (La f 97%) | 0.0034, 0.0056, 0.0000 | 0.0032 | 0.0053 | 0.0000 | weak |
| 3.635 | V1 (Br p 94%) | C5 (La f 91%) | 0.0003, 0.0003, 0.0000 | 0.0003 | 0.0003 | 0.0000 | forbidden |
| 3.646 | V1 (Br p 94%) | C6 (La f 97%) | 0.0017, 0.0004, 0.0008 | 0.0016 | 0.0004 | 0.0008 | weak |
| 3.647 | V3 (Br p 90%) | C2 (La f 93%) | 0.0064, 0.0008, 0.0000 | 0.0061 | 0.0008 | 0.0000 | weak |

At (0, 0, 0.5):

| ΔE (eV) | From | To | r² along x, y, z (Å²) | f along x | f along y | f along z | Kind |
| --- | --- | --- | --- | --- | --- | --- | --- |
| 3.563 | V1 (Br p 92%) | C1 (La f 85%) | 0.0001, 0.0136, 0.0009 | 0.0001 | 0.0127 | 0.0008 | weak |
| 3.583 | V1 (Br p 92%) | C2 (La f 94%) | 0.0000, 0.0001, 0.0035 | 0.0000 | 0.0001 | 0.0033 | weak |
| 3.607 | V2 (Br p 95%) | C1 (La f 85%) | 0.0003, 0.0151, 0.0022 | 0.0003 | 0.0143 | 0.0020 | weak |
| 3.613 | V3 (Br p 88%) | C1 (La f 85%) | 0.0165, 0.0051, 0.0010 | 0.0157 | 0.0048 | 0.0010 | weak |
| 3.628 | V1 (Br p 92%) | C3 (La f 97%) | 0.0000, 0.0036, 0.0003 | 0.0000 | 0.0035 | 0.0003 | weak |
| 3.628 | V2 (Br p 95%) | C2 (La f 94%) | 0.0000, 0.0002, 0.0019 | 0.0000 | 0.0002 | 0.0018 | weak |
| 3.634 | V3 (Br p 88%) | C2 (La f 94%) | 0.0000, 0.0004, 0.0067 | 0.0000 | 0.0004 | 0.0064 | weak |
| 3.637 | V1 (Br p 92%) | C4 (La f 95%) | 0.0017, 0.0029, 0.0004 | 0.0016 | 0.0027 | 0.0003 | weak |
| 3.642 | V1 (Br p 92%) | C5 (La f 94%) | 0.0020, 0.0012, 0.0001 | 0.0019 | 0.0012 | 0.0001 | weak |
| 3.642 | V4 (Br p 96%) | C1 (La f 85%) | 0.0002, 0.0135, 0.0000 | 0.0002 | 0.0129 | 0.0000 | weak |

The lowest transition, at Γ, goes from Br p 94% to La f 82%. It is weak, with f = 0.012 along y. None of the transitions listed is allowed.

#### The spectrum

These are rows of VASP's imaginary part, every 0.1 eV and then every 0.5, on the 2×2×1 mesh, from just under the gap, before any shift.

```
  frequency dependent IMAGINARY DIELECTRIC FUNCTION (independent particle, no local field effects) density-density
     E(ev)      X         Y         Z
    3.300000    0.000016    0.000028    0.000028
    3.400000    0.001476    0.002083    0.002219
    3.500000    0.033320    0.031476    0.036440
    3.600000    0.249847    0.177459    0.202507
    3.700000    0.791358    0.548149    0.567260
    3.800000    1.405459    1.005875    1.083944
    3.900000    1.769566    1.396582    1.582137
    4.000000    2.241901    1.888261    2.073029
    4.100000    3.410416    2.468714    2.466557
    4.200000    4.007739    3.276636    3.025101
    4.300000    4.235609    4.105387    3.661525
    4.400000    4.707689    4.755352    4.199339
    4.500000    5.110242    4.978263    4.696590
    4.600000    5.712189    4.904230    5.156337
    4.700000    6.343508    5.241385    5.570559
    4.800000    6.616932    5.932414    6.209260
    4.900000    6.831684    6.287352    6.652307
    5.000000    7.018090    6.218351    6.755285
    5.100000    6.779186    6.214375    6.758437
    5.200000    6.437701    6.301701    6.790714
    5.300000    6.364004    6.487794    6.866633
    5.400000    6.282155    6.650687    6.804746
    5.500000    6.213530    6.668970    6.422097
    5.600000    5.935026    6.565199    6.194955
    5.700000    5.734638    6.403986    6.022831
    5.800000    5.753863    6.138452    5.845814
    5.900000    5.719398    5.844475    5.681641
    6.000000    5.299745    5.587716    5.633176
    6.100000    4.950953    5.154369    5.574835
    6.200000    4.934665    4.960381    5.324514
    6.300000    5.015756    4.840930    5.031454
    6.400000    4.763121    4.983987    4.831665
    6.500000    4.383653    4.912210    4.641492
    6.600000    4.274763    4.643216    4.624388
    6.700000    4.411479    4.570403    4.740706
    6.800000    4.229187    4.537536    4.486802
    6.900000    4.111705    4.299677    4.103500
    7.000000    4.018870    4.232327    3.908543
    7.100000    3.751091    4.034075    3.663424
    7.200000    3.615495    3.655776    3.489694
    7.300000    3.717278    3.482873    3.413342
    7.400000    3.628826    3.286258    3.454933
    7.500000    3.516618    3.189489    3.419211
    7.600000    3.450508    3.276030    3.212980
    7.700000    3.349495    3.214358    3.095256
    7.800000    3.368846    3.257749    3.138049
    7.900000    3.339143    3.324209    3.162682
    8.000000    3.303268    3.071052    3.155352
    8.100000    3.317646    2.886119    3.123442
    8.200000    3.395237    2.870499    3.226925
    8.300000    3.323937    2.994438    3.170187
    8.400000    3.178927    3.181647    3.077886
    8.500000    3.200886    3.291314    3.129781
    8.600000    3.111054    3.249003    2.948056
    8.700000    3.223708    3.220830    2.890108
    8.800000    3.395400    3.102774    3.034275
    8.900000    3.317190    3.056586    3.242903
    9.000000    3.319745    3.020861    3.267660
    9.100000    3.437459    3.178360    3.231325
    9.200000    3.641768    3.208270    3.184170
    9.300000    3.654309    3.151789    3.255347
    9.400000    3.519367    3.395922    3.259288
    9.500000    3.521460    3.521341    3.265466
    9.600000    3.389749    3.278389    3.291260
    9.700000    3.347985    3.261669    3.419175
    9.800000    3.579566    3.317282    3.574588
    9.900000    3.670779    3.383607    3.557456
   10.000000    3.584668    3.277617    3.412945
   10.100000    3.537932    3.319213    3.418418
   10.200000    3.389965    3.461716    3.432658
   10.300000    3.311618    3.661241    3.548933
   10.400000    3.399710    3.609265    3.725561
   10.500000    3.390766    3.566837    3.701490
   10.600000    3.462646    3.513231    3.683610
   10.700000    3.606389    3.649547    3.795590
   10.800000    3.614554    3.853828    3.838203
   10.900000    3.597748    3.899455    3.776317
   11.000000    3.616892    3.704292    3.668287
   11.100000    3.509300    3.603497    3.648963
   11.200000    3.401868    3.573244    3.634754
   11.300000    3.316371    3.547162    3.537387
   11.400000    3.288292    3.460776    3.438018
   11.500000    3.283066    3.423265    3.383450
   11.600000    3.122446    3.424225    3.397738
   11.700000    3.067139    3.466203    3.282838
   11.800000    3.261586    3.389376    3.121957
   11.900000    3.232079    3.221720    3.099916
   12.000000    3.003022    3.100692    3.024725
   12.100000    2.976428    2.934512    2.865619
   12.200000    2.964599    2.831446    2.800100
   12.300000    2.820192    2.819519    2.723702
   12.400000    2.683642    2.801248    2.556407
   12.500000    2.556171    2.757267    2.483490
   12.600000    2.413988    2.544296    2.413075
   12.700000    2.320606    2.438170    2.390014
   12.800000    2.257479    2.549563    2.374036
   12.900000    2.236315    2.486922    2.310427
   13.000000    2.211400    2.281196    2.267261
   13.100000    2.102005    2.151142    2.223879
   13.200000    1.993291    2.045600    2.076266
   13.300000    1.885763    1.951918    1.967475
   13.400000    1.835159    1.870326    1.941067
   13.500000    1.821569    1.799799    1.888677
   14.000000    1.509532    1.539798    1.556802
   14.500000    1.291303    1.272574    1.268466
   15.000000    1.092719    1.088980    1.127814
   15.500000    0.961425    0.951944    0.977379
   16.000000    0.859519    0.835215    0.845372
   16.500000    0.794959    0.776184    0.821397
   17.000000    0.772408    0.760263    0.730798
   17.500000    0.763322    0.728869    0.815084
   18.000000    0.785147    0.737537    0.745040
   18.500000    0.726569    0.713789    0.712762
   19.000000    0.637020    0.647401    0.638269
   19.500000    0.589991    0.598265    0.601886
   20.000000    0.731751    0.660321    0.725600
   20.500000    1.066725    0.910752    1.080880
   21.000000    0.992564    0.930628    0.966755
   21.500000    1.008181    1.272288    0.956394
   22.000000    0.856296    1.103191    0.877487
   22.500000    0.711744    0.525117    0.739901
   23.000000    0.415200    0.400815    0.431993
```

Every transition under 30 eV was moved up by the 0.766 eV that brings the gap to HSE06's, with its dipole kept, and ε₁ was found again. That takes the mean static permittivity from 4.63 to 4.27, with principal values from 4.20 to 4.36.

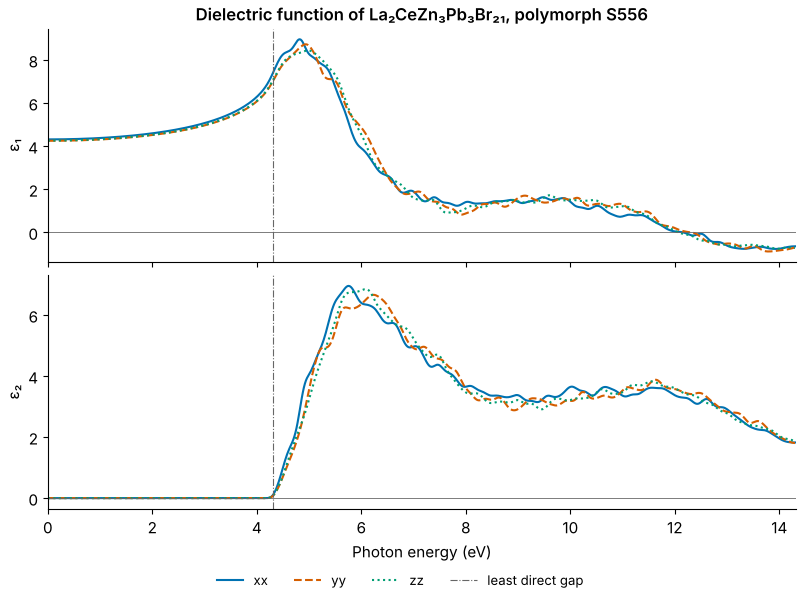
The real (top) and imaginary (bottom) diagonal parts of the dielectric tensor from independent transitions in r²SCAN+rVV10+U, moved up by 0.77 eV to HSE06's gap, smoothed by 0.05 eV.

The table gives the tensor that results, in the axes above, each value as a mean over 0.02 eV. The complex index is n + ik = √ε, the absorption coefficient is α = 4πk/λ, and the reflectance face on is |(√ε − 1)/(√ε + 1)|². In the table n, k and α are those of the mean of the tensor's diagonal, and R is the mean over its three principal polarisations.

| Energy (eV) | ε₁ xx | ε₁ yy | ε₁ zz | ε₁ xy | ε₁ xz | ε₁ yz | ε₂ xx | ε₂ yy | ε₂ zz | ε₂ xy | ε₂ xz | ε₂ yz | n | k | α (1/µm) | R (%) |
| --- | --- | --- | --- | --- | --- | --- | --- | --- | --- | --- | --- | --- | --- | --- | --- | --- |
| 0.0 | 4.31 | 4.25 | 4.26 | 0.02 | -0.07 | 0.00 | 0.00 | 0.00 | 0.00 | 0.00 | 0.00 | 0.00 | 2.067 | 0.000 | 0.00 | 12.1 |
| 0.5 | 4.33 | 4.26 | 4.27 | 0.03 | -0.07 | 0.00 | 0.00 | 0.00 | 0.00 | 0.00 | 0.00 | 0.00 | 2.070 | 0.000 | 0.00 | 12.2 |
| 1.0 | 4.38 | 4.31 | 4.32 | 0.03 | -0.07 | 0.00 | 0.00 | 0.00 | 0.00 | 0.00 | 0.00 | 0.00 | 2.082 | 0.000 | 0.00 | 12.3 |
| 1.5 | 4.46 | 4.39 | 4.40 | 0.03 | -0.07 | 0.00 | 0.00 | 0.00 | 0.00 | 0.00 | 0.00 | 0.00 | 2.102 | 0.000 | 0.00 | 12.6 |
| 2.0 | 4.59 | 4.51 | 4.53 | 0.03 | -0.08 | 0.00 | 0.00 | 0.00 | 0.00 | 0.00 | 0.00 | 0.00 | 2.132 | 0.000 | 0.00 | 13.1 |
| 2.5 | 4.79 | 4.70 | 4.71 | 0.03 | -0.08 | 0.00 | 0.00 | 0.00 | 0.00 | 0.00 | 0.00 | 0.00 | 2.175 | 0.000 | 0.00 | 13.7 |
| 3.0 | 5.07 | 4.96 | 4.98 | 0.04 | -0.09 | 0.00 | 0.00 | 0.00 | 0.00 | 0.00 | 0.00 | 0.00 | 2.236 | 0.000 | 0.00 | 14.6 |
| 3.4 | 5.40 | 5.27 | 5.29 | 0.05 | -0.11 | 0.00 | 0.00 | 0.00 | 0.00 | 0.00 | 0.00 | 0.00 | 2.306 | 0.000 | 0.00 | 15.6 |
| 3.5 | 5.50 | 5.37 | 5.38 | 0.05 | -0.11 | 0.00 | 0.00 | 0.00 | 0.00 | 0.00 | 0.00 | 0.00 | 2.328 | 0.000 | 0.00 | 15.9 |
| 3.6 | 5.62 | 5.47 | 5.49 | 0.05 | -0.11 | 0.00 | 0.00 | 0.00 | 0.00 | 0.00 | 0.00 | 0.00 | 2.351 | 0.000 | 0.00 | 16.3 |
| 3.7 | 5.75 | 5.59 | 5.61 | 0.06 | -0.12 | 0.00 | 0.00 | 0.00 | 0.00 | 0.00 | 0.00 | 0.00 | 2.378 | 0.000 | 0.00 | 16.6 |
| 3.8 | 5.90 | 5.73 | 5.75 | 0.06 | -0.12 | 0.00 | 0.00 | 0.00 | 0.00 | 0.00 | 0.00 | 0.00 | 2.407 | 0.000 | 0.00 | 17.1 |
| 3.9 | 6.08 | 5.89 | 5.91 | 0.07 | -0.13 | -0.01 | 0.00 | 0.00 | 0.00 | 0.00 | 0.00 | 0.00 | 2.441 | 0.000 | 0.00 | 17.5 |
| 4.0 | 6.28 | 6.07 | 6.10 | 0.08 | -0.13 | -0.01 | 0.00 | 0.00 | 0.00 | 0.00 | 0.00 | 0.00 | 2.480 | 0.000 | 0.00 | 18.1 |
| 4.1 | 6.53 | 6.29 | 6.32 | 0.09 | -0.14 | -0.01 | 0.00 | 0.00 | 0.00 | 0.00 | 0.00 | 0.00 | 2.526 | 0.000 | 0.00 | 18.7 |
| 4.2 | 6.86 | 6.58 | 6.61 | 0.11 | -0.14 | -0.02 | 0.00 | 0.00 | 0.00 | 0.00 | 0.00 | 0.00 | 2.585 | 0.000 | 0.00 | 19.5 |
| 4.3 | 7.33 | 6.96 | 7.01 | 0.14 | -0.14 | -0.04 | 0.00 | 0.00 | 0.00 | 0.00 | 0.00 | 0.00 | 2.665 | 0.000 | 0.00 | 20.6 |
| 4.4 | 7.91 | 7.43 | 7.47 | 0.17 | -0.18 | -0.04 | 0.41 | 0.29 | 0.31 | 0.03 | 0.06 | -0.04 | 2.758 | 0.060 | 2.69 | 21.9 |
| 4.5 | 8.29 | 7.81 | 7.89 | 0.21 | -0.26 | -0.03 | 1.01 | 0.70 | 0.72 | 0.10 | 0.04 | -0.05 | 2.831 | 0.143 | 6.53 | 22.9 |
| 4.6 | 8.38 | 8.04 | 8.13 | 0.17 | -0.30 | -0.03 | 1.56 | 1.14 | 1.26 | 0.21 | -0.05 | -0.07 | 2.870 | 0.230 | 10.74 | 23.6 |
| 4.7 | 8.57 | 8.28 | 8.24 | 0.08 | -0.27 | 0.00 | 1.87 | 1.55 | 1.74 | 0.22 | -0.11 | -0.14 | 2.907 | 0.296 | 14.09 | 24.3 |
| 4.8 | 9.05 | 8.52 | 8.31 | 0.11 | -0.22 | 0.15 | 2.60 | 2.06 | 2.22 | 0.19 | -0.07 | -0.06 | 2.962 | 0.387 | 18.83 | 25.2 |
| 4.9 | 8.76 | 8.73 | 8.39 | 0.09 | -0.31 | -0.02 | 3.74 | 2.72 | 2.64 | 0.38 | -0.08 | 0.07 | 2.981 | 0.509 | 25.27 | 26.0 |
| 5.0 | 8.21 | 8.70 | 8.47 | -0.24 | -0.32 | -0.07 | 4.04 | 3.59 | 3.25 | 0.35 | -0.17 | -0.18 | 2.972 | 0.610 | 30.92 | 26.4 |
| 5.1 | 8.11 | 8.32 | 8.33 | -0.20 | -0.28 | 0.21 | 4.42 | 4.32 | 3.84 | 0.02 | -0.20 | -0.15 | 2.959 | 0.709 | 36.64 | 26.8 |
| 5.2 | 7.86 | 7.73 | 8.11 | -0.01 | -0.34 | 0.17 | 4.83 | 4.91 | 4.37 | 0.05 | -0.16 | 0.05 | 2.923 | 0.804 | 42.39 | 27.1 |
| 5.3 | 7.73 | 7.15 | 7.89 | 0.03 | -0.43 | 0.06 | 5.26 | 4.93 | 4.84 | 0.17 | -0.36 | 0.08 | 2.888 | 0.867 | 46.60 | 27.2 |
| 5.4 | 7.44 | 7.11 | 7.59 | -0.05 | -0.29 | 0.02 | 5.96 | 4.98 | 5.31 | 0.30 | -0.56 | -0.04 | 2.875 | 0.942 | 51.57 | 27.7 |
| 5.5 | 6.74 | 7.09 | 7.33 | -0.22 | -0.03 | 0.20 | 6.48 | 5.47 | 5.79 | 0.41 | -0.61 | -0.05 | 2.851 | 1.037 | 57.79 | 28.3 |
| 5.6 | 6.12 | 6.59 | 6.83 | -0.62 | 0.16 | 0.20 | 6.67 | 6.13 | 6.39 | 0.26 | -0.45 | 0.25 | 2.797 | 1.143 | 64.89 | 28.9 |
| 5.7 | 5.54 | 5.84 | 6.09 | -0.64 | 0.13 | -0.16 | 6.93 | 6.28 | 6.71 | -0.30 | -0.26 | 0.27 | 2.707 | 1.227 | 70.88 | 29.0 |
| 5.8 | 4.73 | 5.42 | 5.46 | -0.10 | 0.01 | -0.29 | 6.97 | 6.19 | 6.75 | -0.47 | -0.27 | -0.03 | 2.611 | 1.271 | 74.71 | 28.7 |
| 5.9 | 4.13 | 5.14 | 4.99 | 0.00 | 0.13 | -0.11 | 6.65 | 6.24 | 6.75 | -0.12 | -0.37 | -0.28 | 2.534 | 1.292 | 77.27 | 28.4 |
| 6.0 | 3.91 | 4.87 | 4.55 | -0.16 | 0.21 | 0.17 | 6.35 | 6.35 | 6.81 | -0.13 | -0.23 | -0.21 | 2.482 | 1.310 | 79.67 | 28.3 |
| 6.1 | 3.68 | 4.53 | 4.02 | -0.14 | 0.20 | 0.19 | 6.35 | 6.53 | 6.88 | -0.24 | -0.14 | -0.06 | 2.431 | 1.355 | 83.80 | 28.6 |
| 6.2 | 3.33 | 4.04 | 3.37 | -0.09 | 0.12 | 0.17 | 6.29 | 6.68 | 6.71 | -0.35 | -0.09 | 0.05 | 2.351 | 1.395 | 87.65 | 28.6 |
| 6.3 | 2.93 | 3.50 | 3.05 | 0.15 | 0.18 | 0.04 | 6.14 | 6.64 | 6.31 | -0.40 | -0.12 | 0.04 | 2.266 | 1.405 | 89.71 | 28.3 |
| 6.4 | 2.71 | 3.05 | 2.85 | 0.29 | 0.13 | 0.07 | 5.84 | 6.52 | 6.15 | -0.22 | 0.10 | -0.13 | 2.199 | 1.402 | 90.97 | 27.9 |
| 6.5 | 2.65 | 2.61 | 2.61 | 0.28 | -0.09 | 0.31 | 5.70 | 6.34 | 5.95 | -0.06 | 0.02 | -0.09 | 2.141 | 1.401 | 92.27 | 27.6 |
| 6.6 | 2.45 | 2.25 | 2.44 | 0.18 | -0.03 | 0.35 | 5.77 | 6.02 | 5.79 | 0.00 | -0.12 | 0.18 | 2.086 | 1.405 | 93.95 | 27.5 |
| 6.7 | 1.98 | 2.05 | 2.32 | 0.16 | -0.01 | 0.14 | 5.61 | 5.77 | 5.64 | -0.09 | -0.02 | 0.29 | 2.021 | 1.403 | 95.31 | 27.2 |
| 6.8 | 1.80 | 1.77 | 2.13 | 0.30 | -0.09 | 0.03 | 5.16 | 5.45 | 5.63 | -0.03 | -0.03 | 0.21 | 1.954 | 1.385 | 95.42 | 26.6 |
| 6.9 | 1.92 | 1.78 | 1.82 | 0.27 | -0.17 | 0.00 | 4.91 | 5.08 | 5.52 | 0.16 | -0.06 | 0.12 | 1.914 | 1.350 | 94.42 | 25.8 |
| 7.0 | 1.94 | 1.83 | 1.58 | 0.10 | -0.21 | 0.12 | 4.98 | 4.90 | 5.22 | 0.18 | -0.22 | 0.08 | 1.887 | 1.334 | 94.66 | 25.4 |
| 7.1 | 1.62 | 1.93 | 1.51 | 0.12 | -0.05 | 0.15 | 4.96 | 4.87 | 4.96 | 0.07 | -0.30 | 0.21 | 1.858 | 1.328 | 95.54 | 25.2 |
| 7.2 | 1.41 | 1.75 | 1.46 | 0.15 | 0.01 | 0.06 | 4.63 | 5.00 | 4.77 | 0.18 | -0.20 | 0.26 | 1.813 | 1.323 | 96.56 | 24.9 |
| 7.3 | 1.50 | 1.46 | 1.50 | 0.01 | -0.02 | 0.04 | 4.29 | 4.82 | 4.60 | 0.21 | -0.15 | 0.27 | 1.774 | 1.288 | 95.31 | 24.1 |
| 7.4 | 1.68 | 1.43 | 1.52 | -0.04 | -0.09 | -0.02 | 4.34 | 4.58 | 4.69 | 0.11 | -0.16 | 0.34 | 1.780 | 1.274 | 95.57 | 23.8 |
| 7.5 | 1.46 | 1.39 | 1.16 | -0.02 | -0.11 | -0.18 | 4.39 | 4.58 | 4.72 | 0.07 | -0.22 | 0.35 | 1.745 | 1.307 | 99.34 | 24.5 |
| 7.6 | 1.37 | 1.18 | 0.88 | 0.01 | -0.16 | -0.29 | 4.16 | 4.46 | 4.32 | -0.03 | -0.28 | 0.18 | 1.674 | 1.289 | 99.26 | 24.0 |
| 7.7 | 1.36 | 1.13 | 0.94 | 0.18 | -0.10 | -0.18 | 4.10 | 4.24 | 4.03 | 0.02 | -0.45 | 0.05 | 1.646 | 1.252 | 97.71 | 23.2 |
| 7.8 | 1.22 | 1.01 | 0.92 | 0.17 | 0.10 | -0.10 | 3.94 | 4.24 | 3.83 | 0.21 | -0.50 | 0.09 | 1.611 | 1.243 | 98.23 | 22.9 |
| 7.9 | 1.26 | 0.78 | 0.99 | 0.00 | 0.21 | -0.11 | 3.69 | 3.89 | 3.61 | 0.27 | -0.38 | 0.15 | 1.561 | 1.194 | 95.64 | 21.8 |
| 8.0 | 1.43 | 0.88 | 1.10 | -0.09 | 0.22 | -0.17 | 3.63 | 3.59 | 3.45 | 0.17 | -0.36 | 0.20 | 1.561 | 1.139 | 92.35 | 20.6 |
| 8.1 | 1.39 | 0.96 | 1.25 | -0.04 | 0.37 | -0.27 | 3.71 | 3.43 | 3.42 | 0.10 | -0.27 | 0.17 | 1.567 | 1.122 | 92.14 | 20.3 |
| 8.2 | 1.32 | 1.09 | 1.24 | -0.02 | 0.26 | -0.34 | 3.57 | 3.20 | 3.45 | 0.14 | -0.06 | 0.08 | 1.554 | 1.096 | 91.09 | 19.7 |
| 8.3 | 1.36 | 1.32 | 1.15 | -0.07 | 0.10 | -0.31 | 3.51 | 3.22 | 3.36 | 0.17 | -0.13 | -0.05 | 1.560 | 1.078 | 90.66 | 19.2 |
| 8.4 | 1.34 | 1.31 | 1.20 | -0.14 | 0.12 | -0.22 | 3.41 | 3.27 | 3.15 | 0.14 | -0.25 | -0.11 | 1.549 | 1.058 | 90.04 | 18.7 |
| 8.5 | 1.43 | 1.36 | 1.38 | -0.18 | 0.23 | -0.16 | 3.35 | 3.20 | 3.10 | 0.05 | -0.28 | -0.08 | 1.564 | 1.028 | 88.57 | 18.1 |
| 8.6 | 1.44 | 1.40 | 1.44 | -0.14 | 0.32 | -0.16 | 3.37 | 3.31 | 3.16 | -0.05 | -0.21 | -0.08 | 1.581 | 1.037 | 90.39 | 18.4 |
| 8.7 | 1.44 | 1.18 | 1.43 | 0.00 | 0.35 | -0.11 | 3.32 | 3.26 | 3.17 | -0.08 | -0.13 | -0.08 | 1.561 | 1.041 | 91.83 | 18.4 |
| 8.8 | 1.48 | 1.20 | 1.44 | 0.03 | 0.34 | -0.11 | 3.30 | 2.99 | 3.13 | 0.03 | 0.00 | -0.01 | 1.549 | 1.013 | 90.31 | 17.8 |
| 8.9 | 1.52 | 1.40 | 1.52 | 0.01 | 0.18 | -0.18 | 3.35 | 2.86 | 3.15 | 0.04 | 0.05 | -0.03 | 1.571 | 0.993 | 89.55 | 17.3 |
| 9.0 | 1.42 | 1.61 | 1.44 | 0.03 | 0.14 | -0.14 | 3.40 | 2.91 | 3.25 | 0.10 | -0.10 | -0.03 | 1.582 | 1.007 | 91.83 | 17.6 |
| 9.1 | 1.33 | 1.71 | 1.36 | -0.06 | 0.27 | -0.24 | 3.25 | 3.05 | 3.11 | 0.13 | -0.11 | 0.01 | 1.570 | 0.999 | 92.16 | 17.6 |
| 9.2 | 1.44 | 1.68 | 1.46 | -0.12 | 0.27 | -0.33 | 3.18 | 3.24 | 3.09 | 0.03 | 0.03 | -0.15 | 1.589 | 0.998 | 93.08 | 17.6 |
| 9.3 | 1.45 | 1.52 | 1.36 | -0.02 | 0.19 | -0.20 | 3.18 | 3.28 | 3.09 | -0.02 | 0.03 | -0.27 | 1.571 | 1.013 | 95.47 | 17.7 |
| 9.4 | 1.57 | 1.45 | 1.43 | 0.00 | 0.17 | -0.15 | 3.12 | 3.26 | 2.91 | 0.05 | 0.02 | -0.27 | 1.568 | 0.988 | 94.14 | 17.2 |
| 9.5 | 1.66 | 1.36 | 1.63 | 0.02 | 0.15 | -0.06 | 3.31 | 3.17 | 2.91 | 0.04 | 0.01 | -0.31 | 1.588 | 0.986 | 94.90 | 17.2 |
| 9.6 | 1.50 | 1.40 | 1.75 | 0.04 | 0.13 | 0.01 | 3.37 | 3.09 | 3.12 | 0.12 | -0.02 | -0.25 | 1.597 | 0.999 | 97.22 | 17.5 |
| 9.7 | 1.51 | 1.44 | 1.62 | -0.03 | 0.16 | 0.01 | 3.30 | 3.03 | 3.27 | 0.21 | -0.06 | -0.24 | 1.592 | 1.005 | 98.84 | 17.6 |
| 9.8 | 1.58 | 1.59 | 1.51 | -0.17 | 0.21 | 0.06 | 3.35 | 3.05 | 3.26 | 0.20 | -0.07 | -0.23 | 1.603 | 1.005 | 99.85 | 17.7 |
| 9.9 | 1.60 | 1.57 | 1.47 | -0.24 | 0.29 | 0.08 | 3.50 | 3.21 | 3.20 | 0.08 | 0.00 | -0.20 | 1.612 | 1.025 | 102.90 | 18.2 |
| 10.0 | 1.43 | 1.49 | 1.52 | -0.22 | 0.26 | 0.11 | 3.68 | 3.19 | 3.21 | -0.03 | 0.12 | -0.15 | 1.604 | 1.046 | 106.01 | 18.6 |
| 10.1 | 1.19 | 1.61 | 1.49 | -0.14 | 0.18 | 0.06 | 3.62 | 3.20 | 3.28 | -0.09 | 0.17 | -0.12 | 1.595 | 1.055 | 107.98 | 18.7 |
| 10.2 | 1.17 | 1.56 | 1.45 | -0.08 | 0.08 | 0.07 | 3.51 | 3.49 | 3.26 | -0.07 | 0.15 | -0.15 | 1.595 | 1.072 | 110.79 | 19.1 |
| 10.3 | 1.09 | 1.23 | 1.46 | -0.05 | 0.01 | 0.07 | 3.50 | 3.44 | 3.28 | -0.04 | 0.09 | -0.15 | 1.564 | 1.090 | 113.77 | 19.4 |
| 10.4 | 1.09 | 1.26 | 1.50 | -0.08 | 0.04 | 0.09 | 3.33 | 3.25 | 3.31 | -0.04 | -0.04 | -0.21 | 1.553 | 1.062 | 111.99 | 18.8 |
| 10.5 | 1.27 | 1.33 | 1.50 | 0.00 | 0.17 | 0.22 | 3.42 | 3.27 | 3.45 | -0.09 | -0.03 | -0.18 | 1.583 | 1.068 | 113.69 | 19.0 |
| 10.6 | 1.16 | 1.32 | 1.33 | 0.02 | 0.18 | 0.20 | 3.63 | 3.35 | 3.61 | 0.04 | 0.09 | -0.03 | 1.585 | 1.113 | 119.63 | 20.0 |
| 10.7 | 0.95 | 1.21 | 1.13 | -0.09 | 0.08 | 0.11 | 3.65 | 3.36 | 3.50 | 0.03 | 0.11 | -0.06 | 1.544 | 1.135 | 123.12 | 20.4 |
| 10.8 | 0.83 | 1.24 | 1.16 | -0.06 | 0.06 | 0.18 | 3.57 | 3.27 | 3.41 | -0.02 | 0.05 | -0.11 | 1.527 | 1.119 | 122.48 | 20.1 |
| 10.9 | 0.73 | 1.32 | 1.17 | -0.06 | 0.12 | 0.22 | 3.49 | 3.36 | 3.42 | -0.01 | 0.06 | -0.01 | 1.526 | 1.121 | 123.85 | 20.2 |
| 11.0 | 0.72 | 1.33 | 1.22 | -0.07 | 0.09 | 0.17 | 3.34 | 3.53 | 3.46 | -0.02 | 0.12 | 0.04 | 1.533 | 1.123 | 125.23 | 20.3 |
| 11.1 | 0.83 | 1.11 | 1.21 | -0.05 | 0.02 | 0.12 | 3.33 | 3.66 | 3.61 | -0.07 | 0.11 | 0.02 | 1.540 | 1.149 | 129.24 | 20.8 |
| 11.2 | 0.80 | 0.97 | 1.02 | 0.03 | 0.00 | 0.16 | 3.41 | 3.59 | 3.74 | -0.05 | 0.08 | 0.00 | 1.521 | 1.177 | 133.60 | 21.4 |
| 11.3 | 0.79 | 0.92 | 0.89 | 0.02 | -0.05 | 0.15 | 3.39 | 3.54 | 3.68 | 0.05 | 0.06 | 0.05 | 1.502 | 1.178 | 134.88 | 21.4 |
| 11.4 | 0.80 | 0.97 | 0.87 | -0.08 | -0.04 | 0.15 | 3.52 | 3.54 | 3.71 | 0.04 | -0.09 | 0.05 | 1.513 | 1.187 | 137.10 | 21.7 |
| 11.5 | 0.66 | 0.96 | 0.74 | -0.06 | 0.12 | 0.13 | 3.62 | 3.72 | 3.82 | -0.04 | -0.05 | 0.10 | 1.515 | 1.228 | 143.13 | 22.7 |
| 11.6 | 0.50 | 0.74 | 0.53 | 0.01 | 0.06 | 0.09 | 3.62 | 3.90 | 3.83 | -0.02 | 0.05 | 0.08 | 1.486 | 1.273 | 149.63 | 23.8 |
| 11.7 | 0.40 | 0.41 | 0.36 | -0.02 | 0.04 | 0.12 | 3.60 | 3.85 | 3.74 | 0.02 | -0.02 | 0.07 | 1.439 | 1.296 | 153.73 | 24.6 |
| 11.8 | 0.22 | 0.30 | 0.30 | -0.02 | 0.04 | 0.08 | 3.59 | 3.65 | 3.65 | 0.02 | -0.02 | 0.14 | 1.399 | 1.297 | 155.14 | 24.8 |
| 11.9 | 0.10 | 0.28 | 0.22 | -0.07 | 0.07 | 0.02 | 3.48 | 3.59 | 3.66 | 0.04 | -0.07 | 0.09 | 1.375 | 1.300 | 156.85 | 25.0 |
| 12.0 | 0.03 | 0.21 | 0.06 | -0.07 | 0.13 | 0.08 | 3.37 | 3.58 | 3.61 | -0.02 | -0.05 | 0.07 | 1.346 | 1.307 | 158.99 | 25.4 |
| 12.1 | 0.02 | 0.09 | -0.04 | -0.04 | 0.16 | 0.06 | 3.30 | 3.52 | 3.51 | 0.03 | 0.00 | 0.12 | 1.317 | 1.308 | 160.35 | 25.6 |
| 12.2 | -0.02 | 0.04 | -0.09 | -0.12 | 0.12 | 0.05 | 3.30 | 3.45 | 3.42 | 0.05 | 0.05 | 0.11 | 1.297 | 1.307 | 161.56 | 25.7 |
| 12.3 | -0.15 | -0.01 | -0.13 | -0.17 | 0.12 | 0.03 | 3.23 | 3.40 | 3.37 | -0.05 | 0.00 | 0.14 | 1.273 | 1.310 | 163.30 | 26.1 |
| 12.4 | -0.14 | -0.04 | -0.26 | -0.09 | 0.16 | 0.00 | 3.07 | 3.44 | 3.38 | -0.13 | 0.05 | 0.13 | 1.256 | 1.313 | 164.96 | 26.3 |
| 12.5 | -0.03 | -0.22 | -0.39 | -0.04 | 0.12 | -0.02 | 3.13 | 3.46 | 3.21 | -0.12 | 0.09 | 0.12 | 1.236 | 1.320 | 167.27 | 26.7 |
| 12.6 | -0.20 | -0.42 | -0.38 | 0.04 | 0.09 | -0.02 | 3.29 | 3.34 | 3.11 | -0.12 | 0.08 | 0.10 | 1.211 | 1.341 | 171.23 | 27.6 |
| 12.7 | -0.45 | -0.49 | -0.46 | 0.07 | 0.08 | -0.03 | 3.14 | 3.17 | 3.09 | -0.01 | 0.08 | 0.13 | 1.162 | 1.349 | 173.62 | 28.4 |
| 12.8 | -0.44 | -0.56 | -0.56 | 0.00 | 0.07 | -0.08 | 2.97 | 3.05 | 2.97 | 0.03 | 0.03 | 0.13 | 1.123 | 1.334 | 173.07 | 28.5 |
| 12.9 | -0.47 | -0.56 | -0.56 | -0.07 | 0.15 | -0.12 | 2.99 | 2.88 | 2.83 | 0.03 | 0.02 | 0.07 | 1.099 | 1.319 | 172.52 | 28.5 |
| 13.0 | -0.63 | -0.51 | -0.59 | -0.09 | 0.17 | -0.08 | 2.92 | 2.83 | 2.79 | -0.05 | 0.13 | 0.04 | 1.080 | 1.319 | 173.77 | 28.9 |
| 13.1 | -0.71 | -0.53 | -0.67 | -0.04 | 0.09 | -0.10 | 2.77 | 2.81 | 2.66 | -0.07 | 0.18 | 0.04 | 1.045 | 1.314 | 174.48 | 29.3 |
| 13.2 | -0.74 | -0.60 | -0.63 | -0.02 | 0.03 | -0.11 | 2.64 | 2.80 | 2.53 | -0.06 | 0.15 | -0.01 | 1.020 | 1.302 | 174.25 | 29.4 |
| 13.3 | -0.77 | -0.75 | -0.61 | -0.02 | 0.01 | -0.06 | 2.52 | 2.71 | 2.47 | -0.06 | 0.11 | -0.07 | 0.988 | 1.298 | 175.04 | 29.9 |
| 13.4 | -0.75 | -0.74 | -0.59 | -0.01 | 0.02 | 0.02 | 2.37 | 2.47 | 2.40 | -0.06 | 0.09 | -0.03 | 0.953 | 1.266 | 171.90 | 29.6 |
| 13.5 | -0.71 | -0.59 | -0.57 | -0.01 | 0.03 | 0.00 | 2.30 | 2.47 | 2.39 | -0.06 | 0.08 | 0.03 | 0.959 | 1.243 | 170.11 | 28.8 |
| 13.6 | -0.67 | -0.71 | -0.62 | 0.01 | 0.06 | -0.04 | 2.24 | 2.55 | 2.35 | -0.07 | 0.07 | 0.04 | 0.950 | 1.253 | 172.67 | 29.3 |
| 13.7 | -0.67 | -0.87 | -0.63 | 0.02 | 0.07 | -0.06 | 2.24 | 2.42 | 2.29 | -0.04 | 0.13 | -0.01 | 0.923 | 1.256 | 174.45 | 30.1 |
| 13.8 | -0.75 | -0.89 | -0.67 | 0.02 | 0.01 | -0.02 | 2.18 | 2.24 | 2.26 | -0.05 | 0.17 | -0.02 | 0.890 | 1.251 | 174.94 | 30.8 |
| 13.9 | -0.77 | -0.87 | -0.76 | 0.07 | -0.07 | 0.00 | 2.07 | 2.11 | 2.18 | -0.03 | 0.15 | 0.00 | 0.856 | 1.238 | 174.41 | 31.2 |
| 14.0 | -0.77 | -0.84 | -0.77 | 0.03 | -0.08 | 0.00 | 1.95 | 2.01 | 2.03 | 0.06 | 0.05 | 0.03 | 0.823 | 1.212 | 172.02 | 31.3 |
| 14.1 | -0.71 | -0.81 | -0.71 | -0.07 | -0.02 | -0.03 | 1.86 | 1.93 | 1.95 | 0.01 | 0.02 | 0.03 | 0.810 | 1.182 | 168.90 | 30.7 |
| 14.2 | -0.66 | -0.77 | -0.70 | -0.03 | 0.00 | -0.04 | 1.83 | 1.84 | 1.93 | -0.05 | 0.04 | 0.03 | 0.801 | 1.164 | 167.46 | 30.3 |
| 14.3 | -0.65 | -0.69 | -0.73 | 0.00 | -0.01 | -0.07 | 1.83 | 1.81 | 1.85 | -0.02 | 0.05 | 0.01 | 0.795 | 1.150 | 166.62 | 30.0 |
| 14.5 | -0.71 | -0.79 | -0.69 | -0.05 | 0.06 | -0.02 | 1.68 | 1.73 | 1.71 | -0.09 | 0.03 | -0.06 | 0.750 | 1.137 | 167.06 | 31.2 |
| 15.0 | -0.58 | -0.66 | -0.70 | 0.03 | -0.05 | -0.02 | 1.40 | 1.36 | 1.38 | -0.01 | 0.04 | 0.02 | 0.663 | 1.043 | 158.52 | 31.2 |
| 15.5 | -0.46 | -0.53 | -0.44 | 0.01 | -0.04 | -0.04 | 1.14 | 1.16 | 1.19 | -0.02 | 0.03 | 0.01 | 0.625 | 0.931 | 146.21 | 28.7 |
| 16.0 | -0.35 | -0.32 | -0.34 | 0.03 | -0.05 | -0.03 | 1.04 | 1.01 | 1.06 | 0.01 | 0.04 | -0.01 | 0.612 | 0.844 | 136.85 | 26.1 |
| 16.5 | -0.24 | -0.24 | -0.24 | 0.03 | -0.03 | -0.01 | 0.90 | 0.92 | 0.92 | 0.01 | 0.04 | -0.01 | 0.595 | 0.770 | 128.80 | 24.1 |
| 17.0 | -0.07 | -0.11 | -0.07 | 0.02 | -0.04 | -0.01 | 0.81 | 0.82 | 0.84 | 0.03 | -0.02 | 0.00 | 0.608 | 0.674 | 116.19 | 20.1 |
| 17.5 | 0.04 | 0.00 | -0.01 | 0.00 | -0.03 | -0.03 | 0.81 | 0.79 | 0.80 | 0.00 | -0.02 | -0.01 | 0.637 | 0.629 | 111.61 | 17.2 |
| 18.0 | 0.10 | 0.08 | 0.13 | -0.01 | 0.01 | -0.03 | 0.78 | 0.73 | 0.77 | 0.00 | -0.02 | -0.03 | 0.659 | 0.577 | 105.19 | 14.6 |
| 18.5 | 0.15 | 0.16 | 0.11 | 0.00 | 0.02 | 0.02 | 0.79 | 0.75 | 0.80 | 0.01 | 0.03 | -0.04 | 0.683 | 0.570 | 106.85 | 13.5 |
| 19.0 | 0.16 | 0.18 | 0.17 | -0.01 | 0.00 | 0.00 | 0.74 | 0.73 | 0.70 | 0.02 | -0.01 | -0.03 | 0.675 | 0.535 | 102.95 | 12.7 |
| 19.5 | 0.19 | 0.20 | 0.20 | -0.03 | 0.01 | 0.02 | 0.67 | 0.69 | 0.67 | 0.00 | 0.01 | 0.00 | 0.669 | 0.504 | 99.68 | 12.0 |
| 20.0 | 0.29 | 0.26 | 0.30 | 0.00 | 0.02 | 0.00 | 0.60 | 0.60 | 0.61 | -0.01 | -0.01 | 0.02 | 0.689 | 0.438 | 88.70 | 9.5 |
| 20.5 | 0.46 | 0.44 | 0.47 | -0.01 | 0.05 | -0.02 | 0.65 | 0.63 | 0.66 | 0.01 | 0.02 | 0.00 | 0.789 | 0.410 | 85.15 | 6.3 |
| 21.0 | 0.58 | 0.58 | 0.58 | -0.01 | 0.02 | -0.01 | 0.85 | 0.76 | 0.96 | -0.02 | 0.06 | -0.10 | 0.898 | 0.478 | 101.68 | 6.2 |
| 21.5 | 0.29 | 0.42 | 0.25 | 0.00 | -0.02 | 0.14 | 0.94 | 0.94 | 0.90 | -0.01 | 0.05 | -0.04 | 0.806 | 0.575 | 125.30 | 10.4 |
| 22.0 | 0.21 | 0.46 | 0.18 | 0.06 | -0.07 | 0.11 | 1.04 | 1.11 | 1.02 | -0.03 | -0.04 | 0.12 | 0.829 | 0.636 | 141.92 | 12.1 |
| 22.5 | -0.01 | 0.01 | 0.04 | -0.02 | 0.00 | 0.03 | 0.93 | 1.23 | 0.93 | 0.01 | -0.02 | 0.10 | 0.721 | 0.713 | 162.69 | 17.1 |
| 23.0 | -0.10 | -0.45 | -0.11 | 0.04 | 0.03 | -0.06 | 0.76 | 0.86 | 0.81 | 0.05 | -0.05 | 0.03 | 0.556 | 0.729 | 169.89 | 24.6 |
| 23.5 | -0.18 | -0.19 | -0.24 | 0.01 | 0.01 | -0.01 | 0.47 | 0.46 | 0.54 | 0.02 | 0.02 | 0.02 | 0.404 | 0.606 | 144.36 | 31.0 |
| 24.0 | -0.06 | -0.11 | -0.09 | -0.04 | -0.05 | -0.02 | 0.39 | 0.35 | 0.33 | 0.03 | 0.03 | 0.01 | 0.375 | 0.477 | 116.11 | 29.0 |

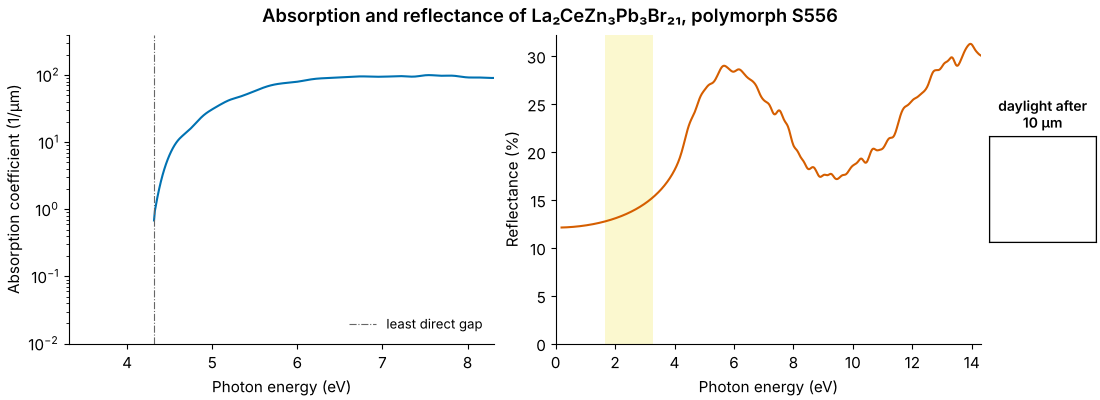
The absorption coefficient of the mean permittivity (left), and the reflectance face on as a mean over polarisations, smoothed by 0.05 eV (middle), moved up by 0.77 eV to HSE06's gap. Yellow marks the visible range. The square is the colour of daylight after 10 µm of the crystal, with no loss to reflection.

Daylight that has passed 10 µm of the crystal has the CIELAB coordinates L* 100, a* 0, b* 0, which is colourless. With no shift it has L* 100, a* 0, b* 0, which is colourless. Daylight and the eye are the CIE's standards, D65 and the observer of 1931. Excitons, which are left out, absorb below the gap, and so could colour it.

These are the most prominent peaks of the mean ε₂ between bands below 14 eV, after smoothing by 0.1 eV. The shares are those of the transitions within 0.25 eV of each, by the shells on which they start and end.

| Energy (eV) | ε₂ | Largest shares |
| --- | --- | --- |
| 5.80 | 6.59 | Br p → Pb p 21%, Br p → La f 17% and Br p → La d 14% |
| 11.60 | 3.73 | Br p → Br d 30% and Br p → Br p 21% |

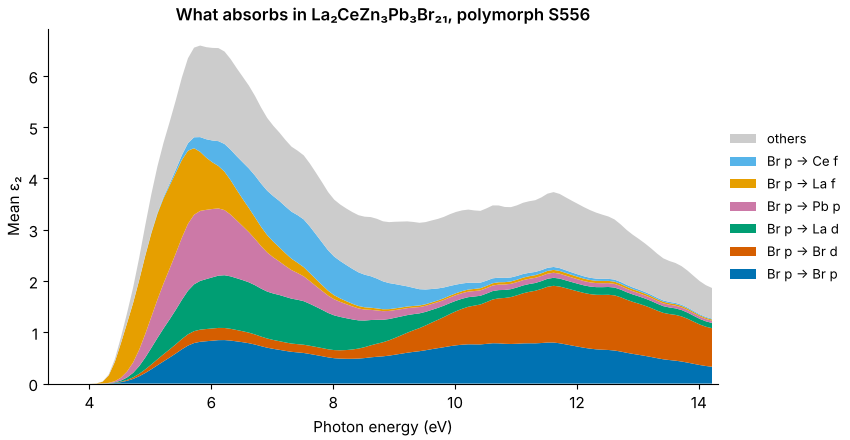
The mean ε₂, moved up by 0.77 eV to HSE06's gap, smoothed by 0.1 eV and split by the shells on which its transitions start and end. The shares are those at the coarser mesh's points, by the states' weights in the atoms' spheres.

#### Energy loss and films

A fast electron loses energy in proportion to −Im(1/ε), which peaks at a plasmon, where ε₁ passes through zero. A peak at which ε₁ stays far from zero comes from transitions between bands, and the main plasmon can lie above the range shown. Local fields, which are left out, move such peaks, and transitions above 30 eV count here only by their static part. The curve is highest near the end of its range, and isn't reliable there, since local fields can damp such a rise strongly and the calculated bands are running out.

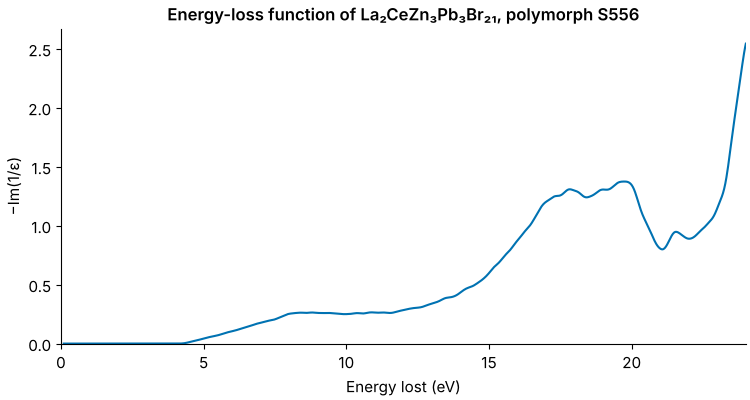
The loss function of the mean permittivity, as fast electrons would see it at small angles, moved up by 0.77 eV to HSE06's gap, smoothed by 0.1 eV.

| Peak (eV) | −Im(1/ε) | ε₁ there | ε₂ there |
| --- | --- | --- | --- |
| 19.74 | 1.37 | 0.23 | 0.64 |

A free-standing film of thickness d passes the share |(1 − r²) e^(iδ) / (1 − r² e^(2iδ))|² of the light, with r = (√ε − 1)/(√ε + 1) and δ = 2π √ε d/λ. The table gives it in %, for the mean permittivity.

| Wavelength (nm) | 50 nm | 200 nm | 1000 nm |
| --- | --- | --- | --- |
| 193 | 0.8 | 0.0 | 0.0 |
| 248 | 12.1 | 0.1 | 0.0 |
| 355 | 58.8 | 56.3 | 91.5 |
| 405 | 56.0 | 75.5 | 94.1 |
| 486 | 58.1 | 78.8 | 99.4 |
| 589 | 63.4 | 59.4 | 72.3 |
| 656 | 66.9 | 69.6 | 59.5 |
| 1064 | 82.2 | 79.8 | 96.5 |
| 1550 | 90.4 | 61.4 | 68.7 |
| 2500 | 96.0 | 68.1 | 67.1 |

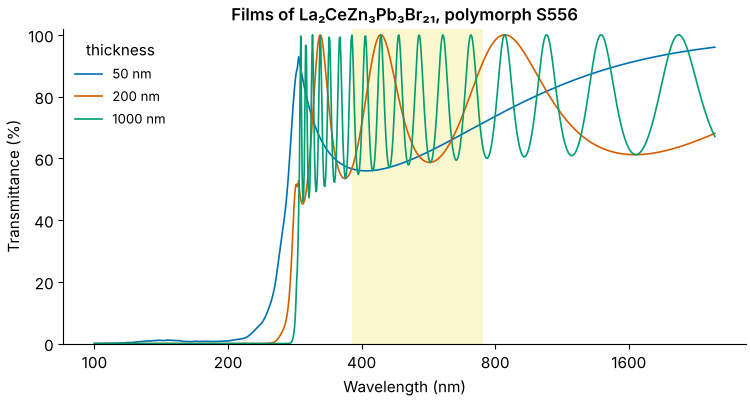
The transmittance of free-standing films of fine grains, with their interference fringes, moved up by 0.77 eV to HSE06's gap. Yellow marks the visible range.

#### Refractive index

Under the gap the principal indices are the roots of the tensor's eigenvalues, and the birefringence is the greatest less the least. The lattice's part, which lowers the index in the infrared, is left out.

| Wavelength (nm) | Least | Middle | Greatest | Mean | Birefringence |
| --- | --- | --- | --- | --- | --- |
| 355 | 2.302 | 2.315 | 2.360 | 2.326 | 0.058 |
| 405 | 2.224 | 2.237 | 2.275 | 2.246 | 0.051 |
| 486 | 2.161 | 2.173 | 2.207 | 2.180 | 0.046 |
| 589 | 2.121 | 2.133 | 2.164 | 2.140 | 0.043 |
| 656 | 2.106 | 2.118 | 2.148 | 2.124 | 0.042 |
| 1064 | 2.070 | 2.082 | 2.110 | 2.087 | 0.039 |
| 1550 | 2.060 | 2.071 | 2.098 | 2.076 | 0.039 |
| 2500 | 2.054 | 2.065 | 2.092 | 2.070 | 0.038 |
| 5000 | 2.051 | 2.062 | 2.089 | 2.068 | 0.038 |

The Abbe number is (n₅₈₉ − 1)/(n₄₈₆ − n₆₅₆) = 1.1395/0.05604 = 20. Infrared phonons and excitons, which are missing, would both lower it.

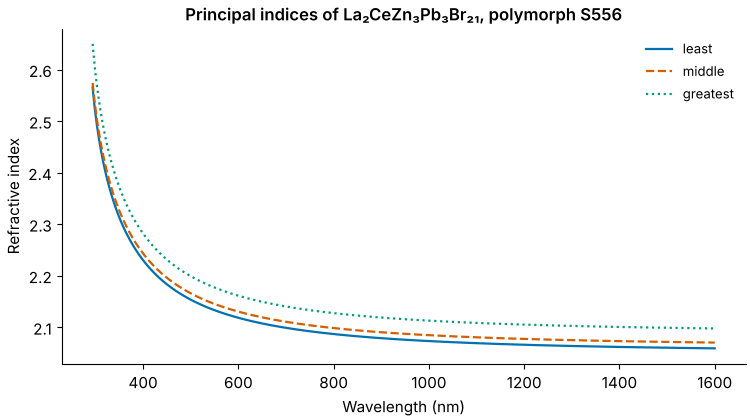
The three principal refractive indices where the crystal doesn't absorb by direct transitions, moved up by 0.77 eV to HSE06's gap. The lattice's part is left out.

Up to 3.24 eV the mean permittivity fits Sellmeier's form n² = 2.1605 + 2.1111 λ²/(λ² − 0.04391), with λ in µm, and misses by 4.8e-04 as a root mean square. From it come the group index, n − λ dn/dλ, and the dispersion of the group velocity, λ³/(2πc²) d²n/dλ². The lattice's part, which turns the dispersion negative in the infrared, is left out.

| Wavelength (nm) | Index | Group index | Dispersion (fs²/mm) |
| --- | --- | --- | --- |
| 405 | 2.246 | 2.715 | 1432 |
| 486 | 2.180 | 2.452 | 886 |
| 589 | 2.140 | 2.303 | 598 |
| 656 | 2.124 | 2.250 | 496 |
| 1064 | 2.087 | 2.130 | 251 |
| 1550 | 2.076 | 2.096 | 162 |
| 2500 | 2.070 | 2.078 | 97 |

#### Error bars

Each value was found again from the coarser mesh's spectrum, and with the gap raised by its own error bar. Its error bar is the root of the sum of the two changes' squares. That covers the sampling of the Brillouin zone alone, and not along a₃, where both meshes have the same count. The last column has each value with r²SCAN+rVV10+U's own gap, and so shows how much it hangs on the functional. Neither covers excitons, local fields or the lattice's motion.

|  | Finer mesh | Coarser mesh | Gap raised by its error bar | ± | With no shift |
| --- | --- | --- | --- | --- | --- |
| Mean electronic permittivity after the shift | 4.271 | 4.255 | 4.262 | 0.019 | 4.634 |
| Least principal permittivity | 4.203 | 4.197 | 4.194 | 0.011 | 4.556 |
| Greatest principal permittivity | 4.361 | 4.353 | 4.351 | 0.013 | 4.739 |
| Mean index at 589 nm | 2.1395 | 2.1347 | 2.1364 | 0.0057 | 2.2615 |
| Birefringence at 589 nm without local fields | 0.0431 | 0.0429 | 0.0429 | 0.0003 | 0.0507 |
| Abbe number | 20.3 | 20.5 | 20.5 | 0.3 | 14.0 |
| Energy at which absorption first reaches 1 per µm (eV) | 4.329 | 4.316 | 4.351 | 0.026 | 3.576 |
| Absorption 0.5 eV above the least direct gap (1/µm) | 19.82 | 18.24 | 19.92 | 1.58 | 16.54 |
| Absorption 1 eV above the least direct gap (1/µm) | 47.29 | 45.34 | 47.50 | 1.96 | 40.20 |
| Reflectance at 589 nm (%) | 13.17 | 13.10 | 13.13 | 0.08 | 14.96 |

The error bar of HSE06's gaps is the 0.0228 eV between its two meshes, and covers the mesh alone.

#### Limits

The filling of the f shell comes from one start, and other fillings weren't searched here.

The shift rests on HSE06. Another hybrid can give another gap, which the error bars don't cover.

Local fields differ between the axes, so they can change the birefringence by far more than its error bar here. A self-consistent response to a field includes them, and this spectrum doesn't.

Gaussians at a few k-points give the absorption just above the edge as separate bumps, and what they spill under the least direct gap is cut from ε₂ but kept in ε₁. So the onset and any thin film's efficiency are rough.

Transitions within an open shell (d–d or f–f), which are weak but can set a crystal's colour, aren't described by independent electrons. Nor are the multiplets and the pull of a hole left in such a shell, so an edge that starts on one is rough.

```

mean index at 589 nm: 2.150, not 2.140 (0.5% more)
local fields are still left out, and the other values, tables and pictures keep the first bands
wall time: 5378 s on 30 CPU cores (Intel(R) Xeon(R) Processor)
```

Not in the ±: with an open f shell, so large a change of the gap by spin–orbit coupling may partly be a change of that shell's filling, which wasn't tested.

Further known sources of error: the limited number of empty bands.

